# Simulated properties of Na5Zn3CuSi3Se3Cl18, polymorph S13

The nominal charges in Na5Zn3CuSi3Se3Cl18 are Na +1, Zn +2, Cu +1, Si +4, Se -2 and Cl -1. A structure search gave the polymorphs and their orderings their names. “The learned potential” is the interatomic potential of that search. Our DFT code, like VASP, is a plane-wave DFT code. These logs supplement a report on the compound, whose other calculations supply the inputs that aren't derived here.

S13, an ordered state, as relaxed in r²SCAN+rVV10 with no U, in fractional coordinates:
P1; a 9.444, b 10.176, c 10.505, α 67.5, β 83.9, γ 64.6
Na 0.874 0.334 0.304
Na 0.884 0.001 0.977
Na 0.184 0.167 0.006
Na 0.858 0.667 0.635
Na 0.136 0.875 0.683
Zn 0.134 0.892 0.286
Zn 0.126 0.570 0.932
Zn 0.113 0.264 0.583
Si 0.525 0.486 0.815
Si 0.524 0.173 0.476
Si 0.536 0.807 0.160
Cu 0.190 0.493 0.296
Se 0.367 0.937 0.276
Se 0.354 0.620 0.928
Se 0.315 0.363 0.516
Cl 0.053 0.790 0.494
Cl 0.750 0.805 0.188
Cl 0.483 0.584 0.606
Cl 0.544 0.948 0.589
Cl 0.882 0.476 0.498
Cl 0.126 0.438 0.801
Cl 0.101 0.418 0.153
Cl 0.739 0.478 0.855
Cl 0.545 0.199 0.274
Cl 0.572 0.576 0.220
Cl 0.935 0.132 0.154
Cl 0.132 0.112 0.463
Cl 0.092 0.099 0.802
Cl 0.720 0.180 0.536
Cl 0.485 0.907 0.950
Cl 0.563 0.253 0.878
Cl 0.907 0.803 0.842
Cl 0.135 0.749 0.161
Na has 5 or 6 Se/Cl at 2.61–3.14 Å; Zn has 4 Se/Cl at 2.24–2.45 Å; Cu has 3 Se/Cl at 2.29–2.32 Å; Si has 4 Se/Cl at 2.04–2.23 Å.
By those neighbours, the Na polyhedra share corners and edges with one another and form sheets; no two Zn share an anion; no two Cu share an anion; no two Si share an anion. All the bonds between cations and anions together form a three-dimensional network.

A calculation below may use another cell or other axes, or relax the structure again.

## Charges and bonding of Na5Zn3CuSi3Se3Cl18 in polymorph S13

It is one ordered structure, in space group P1.

Bader's analysis divides space at the surfaces across which the electron density has no gradient, so that each nucleus has a basin. The basins were found in the density of all electrons, rebuilt from the projector-augmented waves, with the weights of Yu and Trinkle in critic2. The smooth valence density was then added up in them, since a grid can't resolve the cusps at the nuclei.

The cell has 33 atoms, and these vectors in Å, which fix the axes x, y and z and all fractional coordinates: a₁ = (9.4437, -0.0206, -0.0157); a₂ = (4.3844, 9.1829, 0.0104); a₃ = (1.1318, 3.9052, 9.6864). The density is that of r²SCAN+rVV10 in VASP at 600 eV, on a 2×2×2 mesh of k-points, and is tabulated on a grid of 160×180×180 points.

```
       N       E                     dE             d eps       ncg     rms          rms(c)
DAV:   1    -0.271789981081E+03   -0.27179E+03   -0.65269E+00  3520   0.137E+01    0.470E+00
DAV:   2    -0.271698373337E+03    0.91608E-01   -0.10970E+00  4112   0.152E+01    0.325E+00
DAV:   3    -0.271696510377E+03    0.18630E-02   -0.17831E-01  4416   0.325E+00    0.189E+00
DAV:   4    -0.271695501462E+03    0.10089E-02   -0.38115E-02  4376   0.207E+00    0.225E-01
DAV:   5    -0.271694781469E+03    0.71999E-03   -0.77872E-03  4216   0.968E-01    0.125E-01
DAV:   6    -0.271694548688E+03    0.23278E-03   -0.94842E-04  4568   0.214E-01    0.837E-02
DAV:   7    -0.271694329410E+03    0.21928E-03   -0.20247E-04  3968   0.836E-02    0.266E-02
DAV:   8    -0.271694253935E+03    0.75475E-04   -0.43399E-05  2344   0.499E-02    0.119E-02
DAV:   9    -0.271694232713E+03    0.21222E-04   -0.15105E-05  2168   0.467E-02    0.618E-03
DAV:  10    -0.271694227066E+03    0.56467E-05   -0.18308E-05  1888   0.514E-02
   1 F= -.27169423E+03 E0= -.27169423E+03  d E =-.188884E-23
```

This is critic2's table, with the atoms in order of atomic number. Volumes are in bohr³, each of 0.14818 Å³. The last column has the valence electrons in each basin, and the columns cp, ncp and mult, which label the sites, aren't used. Nor are Pop and Lap, the sums of the whole density and its Laplacian, which the cusps spoil.

```
* Integrated atomic properties
# Integrable properties 1 to 4
# Id   cp   ncp   Name  Z   mult     Volume            Pop             Lap          electrons
  1    1    1      Na   11  --   6.66355267E+01  1.01330260E+01 -3.87076203E-01  6.11153598E+00
  2    2    2      Na   11  --   6.80532722E+01  1.00776984E+01 -3.19495496E-01  6.10928960E+00
  3    3    3      Na   11  --   6.86262985E+01  1.00939448E+01  2.17272744E-01  6.12037516E+00
  4    4    4      Na   11  --   6.91794490E+01  1.00654279E+01 -3.20449111E-01  6.10888431E+00
  5    5    5      Na   11  --   6.69329302E+01  1.01360299E+01 -1.89562018E-01  6.12595347E+00
  6    6    6      Si   14  --   4.04139290E+01  1.12618468E+01  8.79503241E-01  1.33050619E+00
  7    7    7      Si   14  --   4.08436347E+01  1.13803899E+01  1.99672961E+00  1.33985361E+00
  8    8    8      Si   14  --   4.04895334E+01  1.14112507E+01  1.36495332E+00  1.33607388E+00
  9    9    9      Cl   17  --   2.34050521E+02  1.75936401E+01 -1.46543928E-01  7.71259412E+00
  10   10   10     Cl   17  --   2.32209716E+02  1.79382024E+01 -2.19978941E+00  7.75767446E+00
  11   11   11     Cl   17  --   2.28645907E+02  1.77572303E+01 -1.57458609E+00  7.74887152E+00
  12   12   12     Cl   17  --   2.43925485E+02  1.83602987E+01  2.59326924E+00  7.75656511E+00
  13   13   13     Cl   17  --   2.30405226E+02  1.76584772E+01 -6.12620314E-01  7.71118403E+00
  14   14   14     Cl   17  --   2.11365170E+02  1.80037550E+01  1.01076587E+00  7.71784823E+00
  15   15   15     Cl   17  --   2.14741263E+02  1.74712537E+01  1.84839382E-01  7.67308542E+00
  16   16   16     Cl   17  --   2.36649885E+02  1.83243815E+01 -9.82008816E-01  7.76185740E+00
  17   17   17     Cl   17  --   2.34368087E+02  1.80181802E+01  1.20845458E-01  7.74299698E+00
  18   18   18     Cl   17  --   2.30574556E+02  1.74746832E+01 -2.91342502E+00  7.76249114E+00
  19   19   19     Cl   17  --   2.34519899E+02  1.75010952E+01  1.80771272E+00  7.74673280E+00
  20   20   20     Cl   17  --   1.98615948E+02  1.75640313E+01  5.31556841E-01  7.72309515E+00
  21   21   21     Cl   17  --   2.35524424E+02  1.76524014E+01  1.52838425E-01  7.74461339E+00
  22   22   22     Cl   17  --   2.31683272E+02  1.75091271E+01 -7.50010601E-01  7.75636239E+00
  23   23   23     Cl   17  --   2.33012823E+02  1.78196702E+01  1.47499016E-01  7.75525867E+00
  24   24   24     Cl   17  --   2.49136741E+02  1.78145370E+01 -4.36508902E-01  7.76362961E+00
  25   25   25     Cl   17  --   2.37877900E+02  1.75400902E+01  2.37856581E-01  7.73134888E+00
  26   26   26     Cl   17  --   1.91509781E+02  1.75501115E+01 -1.77830226E+00  7.66903108E+00
  27   27   27     Cu   29  --   1.12900023E+02  2.77988963E+01  5.15099296E-01  1.04523337E+01
  28   28   28     Zn   30  --   8.80854480E+01  2.78275854E+01  3.85530578E-01  1.09470626E+01
  29   29   29     Zn   30  --   8.73248161E+01  2.81822332E+01 -4.37655335E-02  1.09657330E+01
  30   30   30     Zn   30  --   8.54916604E+01  2.86523821E+01 -8.51705377E-01  1.09378119E+01
  31   31   31     Se   34  --   2.51767351E+02  3.37651576E+01  7.62485167E-01  7.00308646E+00
  32   32   32     Se   34  --   2.50276127E+02  3.40158622E+01  1.59932465E-01  7.00801710E+00
  33   33   33     Se   34  --   2.25420858E+02  3.39092067E+01  4.37159123E-01  6.86824325E+00
------------------------------------------------------------------------------------------------
  Sum                            5.67125746E+03  6.18262104E+02 -5.53501689E-13  2.38000001E+02
```

critic2 took 22.5 s, reading the grids included, with 16 threads (Intel(R) Xeon(R) Processor).

The basins hold 238.000 of the cell's 238 valence electrons, and fill 840.39 of its 840.39 Å³. An atom's charge is the valence count that the calculation gives it, less the electrons N in its basin. Its radius is that of a sphere of the basin's volume.

| Site | Atoms | Fractional position | Valence | N | Charge (e) | Volume (Å³) | Radius (Å) |
| --- | --- | --- | --- | --- | --- | --- | --- |
| Na1 | 1 | 0.874 0.334 0.304 | 7 | 6.112 | +0.888 | 9.87 | 1.33 |
| Na2 | 1 | 0.884 0.001 0.977 | 7 | 6.109 | +0.891 | 10.08 | 1.34 |
| Na3 | 1 | 0.184 0.167 0.006 | 7 | 6.120 | +0.880 | 10.17 | 1.34 |
| Na4 | 1 | 0.858 0.667 0.635 | 7 | 6.109 | +0.891 | 10.25 | 1.35 |
| Na5 | 1 | 0.137 0.875 0.683 | 7 | 6.126 | +0.874 | 9.92 | 1.33 |
| Zn1 | 1 | 0.134 0.892 0.286 | 12 | 10.947 | +1.053 | 13.05 | 1.46 |
| Zn2 | 1 | 0.126 0.570 0.932 | 12 | 10.966 | +1.034 | 12.94 | 1.46 |
| Zn3 | 1 | 0.113 0.264 0.583 | 12 | 10.938 | +1.062 | 12.67 | 1.45 |
| Si1 | 1 | 0.525 0.486 0.815 | 4 | 1.331 | +2.670 | 5.99 | 1.13 |
| Si2 | 1 | 0.524 0.173 0.476 | 4 | 1.340 | +2.660 | 6.05 | 1.13 |
| Si3 | 1 | 0.536 0.807 0.160 | 4 | 1.336 | +2.664 | 6.00 | 1.13 |
| Cu | 1 | 0.190 0.493 0.296 | 11 | 10.452 | +0.548 | 16.73 | 1.59 |
| Se1 | 1 | 0.367 0.937 0.276 | 6 | 7.003 | -1.003 | 37.31 | 2.07 |
| Se2 | 1 | 0.354 0.620 0.928 | 6 | 7.008 | -1.008 | 37.09 | 2.07 |
| Se3 | 1 | 0.315 0.363 0.516 | 6 | 6.868 | -0.868 | 33.40 | 2.00 |
| Cl1 | 1 | 0.053 0.790 0.494 | 7 | 7.713 | -0.713 | 34.68 | 2.02 |
| Cl2 | 1 | 0.750 0.805 0.188 | 7 | 7.758 | -0.758 | 34.41 | 2.02 |
| Cl3 | 1 | 0.483 0.584 0.606 | 7 | 7.749 | -0.749 | 33.88 | 2.01 |
| Cl4 | 1 | 0.544 0.948 0.589 | 7 | 7.757 | -0.757 | 36.15 | 2.05 |
| Cl5 | 1 | 0.882 0.476 0.498 | 7 | 7.711 | -0.711 | 34.14 | 2.01 |
| Cl6 | 1 | 0.126 0.438 0.801 | 7 | 7.718 | -0.718 | 31.32 | 1.96 |
| Cl7 | 1 | 0.101 0.418 0.153 | 7 | 7.673 | -0.673 | 31.82 | 1.97 |
| Cl8 | 1 | 0.739 0.478 0.855 | 7 | 7.762 | -0.762 | 35.07 | 2.03 |
| Cl9 | 1 | 0.545 0.199 0.274 | 7 | 7.743 | -0.743 | 34.73 | 2.02 |
| Cl10 | 1 | 0.572 0.576 0.220 | 7 | 7.763 | -0.763 | 34.17 | 2.01 |
| Cl11 | 1 | 0.935 0.132 0.154 | 7 | 7.747 | -0.747 | 34.75 | 2.02 |
| Cl12 | 1 | 0.132 0.112 0.463 | 7 | 7.723 | -0.723 | 29.43 | 1.92 |
| Cl13 | 1 | 0.092 0.099 0.802 | 7 | 7.745 | -0.745 | 34.90 | 2.03 |
| Cl14 | 1 | 0.721 0.180 0.536 | 7 | 7.756 | -0.756 | 34.33 | 2.02 |
| Cl15 | 1 | 0.485 0.907 0.950 | 7 | 7.755 | -0.755 | 34.53 | 2.02 |
| Cl16 | 1 | 0.563 0.253 0.878 | 7 | 7.764 | -0.764 | 36.92 | 2.07 |
| Cl17 | 1 | 0.907 0.803 0.842 | 7 | 7.731 | -0.731 | 35.25 | 2.03 |
| Cl18 | 1 | 0.135 0.749 0.161 | 7 | 7.669 | -0.669 | 28.38 | 1.89 |

For an error bar the charges were found again in r²SCAN with lighter settings: 500 eV, a 2×2×2 mesh, a grid of 144×144×150 points and no rVV10.

```
* Integrated atomic properties
# Integrable properties 1 to 4
# Id   cp   ncp   Name  Z   mult     Volume            Pop             Lap          electrons
  1    1    1      Na   11  --   6.68965633E+01  1.00728115E+01  1.00418597E-01  6.11117564E+00
  2    2    2      Na   11  --   6.82142650E+01  1.00140699E+01  1.77194565E-01  6.10857801E+00
  3    3    3      Na   11  --   6.86269278E+01  1.01257484E+01 -7.55016631E-01  6.11933181E+00
  4    4    4      Na   11  --   6.93592711E+01  1.00318516E+01  4.49371478E-03  6.10826850E+00
  5    5    5      Na   11  --   6.68691912E+01  1.00266636E+01  5.23032064E-01  6.12478283E+00
  6    6    6      Si   14  --   4.06667739E+01  1.11534395E+01  2.02228961E+00  1.33954322E+00
  7    7    7      Si   14  --   4.10981919E+01  1.11160493E+01 -7.71251326E-01  1.34857137E+00
  8    8    8      Si   14  --   4.07845997E+01  1.13629741E+01  3.51072805E+00  1.34574209E+00
  9    9    9      Cl   17  --   2.33692172E+02  1.75786028E+01 -1.85631681E+00  7.71261457E+00
  10   10   10     Cl   17  --   2.32921532E+02  1.95045396E+01 -5.62981778E+00  7.75786816E+00
  11   11   11     Cl   17  --   2.28439052E+02  1.77509286E+01  1.74848188E+00  7.74591798E+00
  12   12   12     Cl   17  --   2.43643677E+02  1.74410019E+01 -7.04438629E-01  7.75327885E+00
  13   13   13     Cl   17  --   2.30556245E+02  1.74445418E+01 -1.67399954E+00  7.71214535E+00
  14   14   14     Cl   17  --   2.11238065E+02  1.82332019E+01  1.37278369E+00  7.71816358E+00
  15   15   15     Cl   17  --   2.14395544E+02  1.77192354E+01  6.41132449E-01  7.67278741E+00
  16   16   16     Cl   17  --   2.37347840E+02  1.75679443E+01  1.57799471E+00  7.76227031E+00
  17   17   17     Cl   17  --   2.34225923E+02  1.77479236E+01 -6.85217913E-01  7.74009040E+00
  18   18   18     Cl   17  --   2.30162742E+02  1.78839210E+01 -1.79891471E+00  7.75883621E+00
  19   19   19     Cl   17  --   2.34461450E+02  1.79876161E+01  2.51275269E+00  7.74715138E+00
  20   20   20     Cl   17  --   1.98435606E+02  1.75220470E+01  1.33856352E+00  7.72313500E+00
  21   21   21     Cl   17  --   2.35130962E+02  1.74224394E+01 -3.54891545E+00  7.74478589E+00
  22   22   22     Cl   17  --   2.32149638E+02  1.74732455E+01  7.82856360E-01  7.75605040E+00
  23   23   23     Cl   17  --   2.32889181E+02  1.73826983E+01 -8.54404785E-01  7.75250911E+00
  24   24   24     Cl   17  --   2.48719428E+02  1.74762940E+01 -1.58814796E+00  7.76018543E+00
  25   25   25     Cl   17  --   2.37891093E+02  1.73804157E+01 -1.49732127E+00  7.73179311E+00
  26   26   26     Cl   17  --   1.91348510E+02  1.77017850E+01  2.10352546E+00  7.66910283E+00
  27   27   27     Cu   29  --   1.12701532E+02  2.72727206E+01 -1.23665312E-01  1.04514520E+01
  28   28   28     Zn   30  --   8.81216401E+01  2.78634513E+01 -3.23821950E+00  1.09477333E+01
  29   29   29     Zn   30  --   8.73572513E+01  2.98579036E+01  6.47075944E+00  1.09666709E+01
  30   30   30     Zn   30  --   8.53991293E+01  2.79251240E+01  7.33312671E-01  1.09378510E+01
  31   31   31     Se   34  --   2.51660378E+02  3.52572849E+01  2.83340065E+00  7.00004532E+00
  32   32   32     Se   34  --   2.50150805E+02  3.42768237E+01 -3.78896912E+00  7.00485183E+00
  33   33   33     Se   34  --   2.25702282E+02  3.33590801E+01  6.08966086E-02  6.86671527E+00
------------------------------------------------------------------------------------------------
  Sum                            5.67125746E+03  6.18934378E+02 -2.68206291E-12  2.37999999E+02
```

critic2 took 16.9 s, reading the grids included, with 16 threads (Intel(R) Xeon(R) Processor).

Then they were found with those settings in the hybrid HSE06.

```
       N       E                     dE             d eps       ncg     rms          rms(c)
DAV:   1    -0.137227773513E+03   -0.13723E+03   -0.27028E+00  3864   0.289E+01    0.312E+00
DAV:   2    -0.137285901184E+03   -0.58128E-01   -0.67808E-01  3632   0.489E+00    0.327E+00
DAV:   3    -0.137283225285E+03    0.26759E-02   -0.62154E-02  3944   0.188E+00    0.253E+00
DAV:   4    -0.137280950339E+03    0.22749E-02   -0.10442E-02  2832   0.879E-01    0.192E+00
DAV:   5    -0.137280387342E+03    0.56300E-03   -0.43914E-03  2536   0.341E-01    0.146E+00
DAV:   6    -0.137280212063E+03    0.17528E-03   -0.12742E-03  1784   0.160E-01    0.111E+00
DAV:   7    -0.137280126264E+03    0.85799E-04   -0.38083E-04  1440   0.154E-01    0.836E-01
DAV:   8    -0.137280093046E+03    0.33218E-04   -0.33937E-04  1392   0.129E-01    0.632E-01
DAV:   9    -0.137280094408E+03   -0.13620E-05   -0.28627E-04  1344   0.128E-01    0.477E-01
DAV:  10    -0.137280106377E+03   -0.11969E-04   -0.22516E-04  1344   0.122E-01    0.361E-01
DAV:  11    -0.137280122095E+03   -0.15718E-04   -0.17294E-04  1344   0.988E-02    0.273E-01
DAV:  12    -0.137280135026E+03   -0.12931E-04   -0.11754E-04  1344   0.959E-02    0.206E-01
DAV:  13    -0.137280145318E+03   -0.10292E-04   -0.84775E-05  1344   0.727E-02    0.156E-01
DAV:  14    -0.137280152549E+03   -0.72313E-05   -0.55638E-05  1344   0.689E-02
   1 F= -.13728015E+03 E0= -.13728015E+03  d E =-.561537E-25
```

```
* Integrated atomic properties
# Integrable properties 1 to 4
# Id   cp   ncp   Name  Z   mult     Volume            Pop             Lap          electrons
  1    1    1      Na   11  --   6.72384290E+01  1.00754541E+01  2.25265045E-02  6.11368256E+00
  2    2    2      Na   11  --   6.85640002E+01  1.00165143E+01  1.33640339E-01  6.11092079E+00
  3    3    3      Na   11  --   6.90239892E+01  1.01291889E+01 -8.24956499E-01  6.12257266E+00
  4    4    4      Na   11  --   6.97383715E+01  1.00345378E+01 -1.03757868E-01  6.11085647E+00
  5    5    5      Na   11  --   6.72355724E+01  1.00302812E+01  4.40783281E-01  6.12817355E+00
  6    6    6      Si   14  --   4.12097953E+01  1.11781131E+01  1.97603521E+00  1.36377154E+00
  7    7    7      Si   14  --   4.14858981E+01  1.11362422E+01 -7.12619161E-01  1.36836665E+00
  8    8    8      Si   14  --   4.13336570E+01  1.13879902E+01  3.57122906E+00  1.37031145E+00
  9    9    9      Cl   17  --   2.33886074E+02  1.75803079E+01 -1.90336393E+00  7.71428363E+00
  10   10   10     Cl   17  --   2.32967473E+02  1.94995788E+01 -5.63836428E+00  7.75326438E+00
  11   11   11     Cl   17  --   2.28358035E+02  1.77471243E+01  1.74157791E+00  7.74231176E+00
  12   12   12     Cl   17  --   2.43592749E+02  1.74360509E+01 -5.75490922E-01  7.74876959E+00
  13   13   13     Cl   17  --   2.30744876E+02  1.74463018E+01 -1.60819466E+00  7.71390624E+00
  14   14   14     Cl   17  --   2.11173217E+02  1.82344844E+01  1.29896642E+00  7.71930344E+00
  15   15   15     Cl   17  --   2.14617167E+02  1.77180487E+01  6.64554834E-01  7.67128521E+00
  16   16   16     Cl   17  --   2.37369851E+02  1.75632080E+01  1.85723203E+00  7.75787445E+00
  17   17   17     Cl   17  --   2.34425877E+02  1.77436598E+01 -7.60768079E-01  7.73624027E+00
  18   18   18     Cl   17  --   2.30167364E+02  1.78790987E+01 -2.00277784E+00  7.75443079E+00
  19   19   19     Cl   17  --   2.34256737E+02  1.79877589E+01  2.42514206E+00  7.74729590E+00
  20   20   20     Cl   17  --   1.98414192E+02  1.75231725E+01  1.31541827E+00  7.72403335E+00
  21   21   21     Cl   17  --   2.35069873E+02  1.74230839E+01 -3.41054311E+00  7.74535300E+00
  22   22   22     Cl   17  --   2.32092321E+02  1.74683552E+01  8.02475790E-01  7.75141306E+00
  23   23   23     Cl   17  --   2.32766306E+02  1.73783472E+01 -8.20532291E-01  7.74856322E+00
  24   24   24     Cl   17  --   2.48730957E+02  1.74717135E+01 -1.61759981E+00  7.75613434E+00
  25   25   25     Cl   17  --   2.37833545E+02  1.73812031E+01 -1.53835411E+00  7.73266157E+00
  26   26   26     Cl   17  --   1.91659650E+02  1.77015020E+01  2.39882987E+00  7.66853433E+00
  27   27   27     Cu   29  --   1.11135529E+02  2.72852586E+01  1.57337997E-02  1.04638357E+01
  28   28   28     Zn   30  --   8.71009445E+01  2.78513163E+01 -3.44732449E+00  1.09356093E+01
  29   29   29     Zn   30  --   8.63489839E+01  2.98459101E+01  5.93095959E+00  1.09547296E+01
  30   30   30     Zn   30  --   8.44620728E+01  2.79131831E+01  7.48163461E-01  1.09259658E+01
  31   31   31     Se   34  --   2.51704379E+02  3.52480049E+01  3.15498255E+00  6.99080105E+00
  32   32   32     Se   34  --   2.50273486E+02  3.42677051E+01 -3.53903334E+00  6.99574149E+00
  33   33   33     Se   34  --   2.26276089E+02  3.33517140E+01  5.42940951E-03  6.85900198E+00
------------------------------------------------------------------------------------------------
  Sum                            5.67125746E+03  6.18934413E+02 -5.59009436E-12  2.37999999E+02
```

The error bar is the root of the sum of the squares of the two changes in each element's mean. It covers the settings and the choice between these two functionals, and not the choice of how to divide space. The runs have the same k-points, so it doesn't cover those either.

| Element | First run (e) | Lighter settings (e) | HSE06 (e) | ± |
| --- | --- | --- | --- | --- |
| Na | +0.885 | +0.886 | +0.883 | 0.003 |
| Zn | +1.050 | +1.049 | +1.061 | 0.012 |
| Si | +2.664 | +2.655 | +2.632 | 0.025 |
| Cu | +0.548 | +0.549 | +0.536 | 0.012 |
| Se | -0.960 | -0.957 | -0.949 | 0.009 |
| Cl | -0.735 | -0.734 | -0.733 | 0.002 |

Hirshfeld's rule divides space otherwise. It shares the density at each point among the atoms in proportion to their free, neutral densities, and usually gives smaller charges. Here it was applied to the smooth valence density of the first run.

```
* Integrated atomic properties
# Integrable properties 1 to 4
# Id   cp   ncp   Name  Z   mult     Volume            Pop             Lap          electrons
  1    1    1      Na   11  --   1.76299390E+02  1.08511434E+01  1.69026803E+00  6.82436542E+00
  2    2    2      Na   11  --   1.82206034E+02  1.07863658E+01  1.67866435E+00  6.81314682E+00
  3    3    3      Na   11  --   1.73290588E+02  1.08038670E+01  1.55703343E+00  6.82258143E+00
  4    4    4      Na   11  --   1.90263094E+02  1.07743684E+01  1.67416618E+00  6.81298213E+00
  5    5    5      Na   11  --   1.65896161E+02  1.08526420E+01  1.55437949E+00  6.83487532E+00
  6    6    6      Si   14  --   1.58837074E+02  1.36570307E+01  2.87447654E+00  3.72197279E+00
  7    7    7      Si   14  --   1.56870753E+02  1.37567789E+01  2.89997299E+00  3.71356335E+00
  8    8    8      Si   14  --   1.57595417E+02  1.38040606E+01  2.87151907E+00  3.72527639E+00
  9    9    9      Cl   17  --   1.74487238E+02  1.71025611E+01 -8.26171835E-01  7.22322205E+00
  10   10   10     Cl   17  --   1.80344734E+02  1.72246322E+01 -1.09244541E+00  7.04242844E+00
  11   11   11     Cl   17  --   1.83618982E+02  1.70558239E+01 -1.02942493E+00  7.04515971E+00
  12   12   12     Cl   17  --   1.86142543E+02  1.76444766E+01 -1.11359438E+00  7.03904263E+00
  13   13   13     Cl   17  --   1.75885799E+02  1.71793702E+01 -8.25620811E-01  7.23366454E+00
  14   14   14     Cl   17  --   1.61436845E+02  1.75003155E+01 -8.63938847E-01  7.21623784E+00
  15   15   15     Cl   17  --   1.60291833E+02  1.69551052E+01 -7.57037768E-01  7.15680400E+00
  16   16   16     Cl   17  --   1.81967769E+02  1.76039957E+01 -1.12610967E+00  7.04003112E+00
  17   17   17     Cl   17  --   1.89998714E+02  1.73238949E+01 -9.99766434E-01  7.04627698E+00
  18   18   18     Cl   17  --   1.78855448E+02  1.67610286E+01 -1.09844407E+00  7.04717903E+00
  19   19   19     Cl   17  --   1.73412290E+02  1.69717036E+01 -9.66739708E-01  7.21953624E+00
  20   20   20     Cl   17  --   1.53875436E+02  1.70589974E+01 -8.67230604E-01  7.21980170E+00
  21   21   21     Cl   17  --   1.70753659E+02  1.71146275E+01 -9.83133144E-01  7.20896970E+00
  22   22   22     Cl   17  --   1.80802003E+02  1.67890953E+01 -1.12377564E+00  7.03479029E+00
  23   23   23     Cl   17  --   1.85998541E+02  1.71151372E+01 -1.05397003E+00  7.04892193E+00
  24   24   24     Cl   17  --   1.89006307E+02  1.71025226E+01 -1.12329165E+00  7.05016385E+00
  25   25   25     Cl   17  --   1.78006394E+02  1.70223663E+01 -9.24398334E-01  7.21573457E+00
  26   26   26     Cl   17  --   1.49843368E+02  1.70509570E+01 -7.40407448E-01  7.16937184E+00
  27   27   27     Cu   29  --   1.44747360E+02  2.82092105E+01  1.21868046E-01  1.08614755E+01
  28   28   28     Zn   30  --   1.39888476E+02  2.85718671E+01  6.42458192E-01  1.16848955E+01
  29   29   29     Zn   30  --   1.37529521E+02  2.89179632E+01  5.75749942E-01  1.16947172E+01
  30   30   30     Zn   30  --   1.36114258E+02  2.94071664E+01  6.51766819E-01  1.16864760E+01
  31   31   31     Se   34  --   2.02938303E+02  3.29397295E+01 -5.34980940E-01  6.19914125E+00
  32   32   32     Se   34  --   2.01882990E+02  3.31886333E+01 -5.37100522E-01  6.20246756E+00
  33   33   33     Se   34  --   1.92170138E+02  3.31646663E+01 -2.04740906E-01  6.14472746E+00
------------------------------------------------------------------------------------------------
  Sum                            5.67125746E+03  6.18262104E+02  2.54531229E-10  2.38000001E+02
```

critic2 took 42.0 s, reading the grids included, with 16 threads (Intel(R) Xeon(R) Processor).

| Element | Valence | Mean N | Hirshfeld charge (e) | Bader charge (e) |
| --- | --- | --- | --- | --- |
| Na | 7 | 6.822 | +0.178 | +0.885 |
| Zn | 12 | 11.689 | +0.311 | +1.050 |
| Si | 4 | 3.720 | +0.280 | +2.664 |
| Cu | 11 | 10.861 | +0.139 | +0.548 |
| Se | 6 | 6.182 | -0.182 | -0.960 |
| Cl | 7 | 7.125 | -0.125 | -0.735 |

The nominal charges are oxidation states that were assumed with the composition, and not calculated, so they need not be this structure's. Against them the mean Bader charges are Na +0.88 for +1 (88%), Zn +1.05 for +2 (52%), Si +2.66 for +4 (67%), Cu +0.55 for +1 (55%), Se -0.96 for -2 (48%) and Cl -0.74 for -1 (74%).

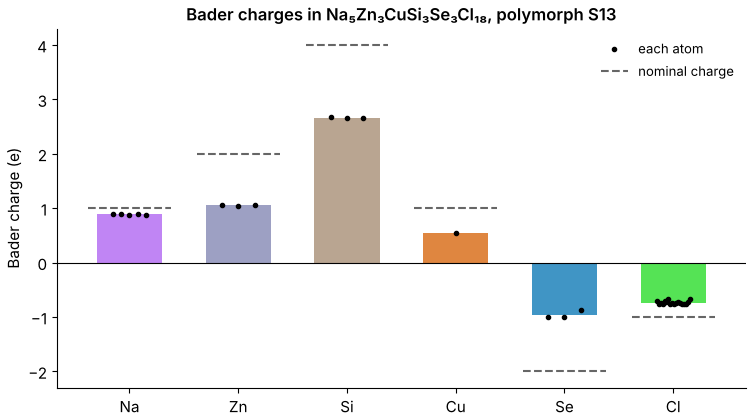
The Bader charge of each atom (dots) and each element's mean (bars), with the assumed nominal charges (dashed).

Neighbours are pairs with no third atom in the sphere that they span, and within 1.2 times either atom's nearest distance, with each distance scaled by the two covalent radii. A contact with under a fifth of the density of the densest one between the same elements is left out, as is one whose line dips twice. Along each pair's straight line the density of all electrons was interpolated, and its least value found. That lies close to the bond critical point of an unbent bond. It is low where closed shells touch, and higher where electrons are shared. Its place divides the distance into two radii.

| Pair | Distance (Å) | In the cell | Least density (e/Å³) | First radius (Å) | Second radius (Å) |
| --- | --- | --- | --- | --- | --- |
| Si3–Se1 | 2.190 | 1 | 0.749 | 0.81 | 1.38 |
| Si1–Se2 | 2.192 | 1 | 0.745 | 0.81 | 1.38 |
| Si2–Se3 | 2.232 | 1 | 0.714 | 0.83 | 1.41 |
| Si1–Cl3 | 2.036 | 1 | 0.745 | 0.75 | 1.28 |
| Si2–Cl9 | 2.036 | 1 | 0.746 | 0.75 | 1.28 |
| Si3–Cl15 | 2.054 | 1 | 0.717 | 0.76 | 1.29 |
| Si3–Cl2 | 2.059 | 1 | 0.711 | 0.76 | 1.30 |
| Si2–Cl4 | 2.064 | 1 | 0.702 | 0.76 | 1.30 |
| Si2–Cl14 | 2.066 | 1 | 0.703 | 0.74 | 1.32 |
| Si3–Cl10 | 2.067 | 1 | 0.695 | 0.74 | 1.32 |
| Si1–Cl8 | 2.070 | 1 | 0.696 | 0.75 | 1.32 |
| Si1–Cl16 | 2.078 | 1 | 0.683 | 0.75 | 1.33 |
| Cu–Se3 | 2.321 | 1 | 0.524 | 1.04 | 1.28 |
| Zn1–Cl1 | 2.240 | 1 | 0.528 | 1.01 | 1.23 |
| Zn2–Cl6 | 2.261 | 1 | 0.507 | 1.02 | 1.24 |
| Zn3–Cl5 | 2.262 | 1 | 0.509 | 1.02 | 1.24 |
| Zn3–Cl12 | 2.280 | 1 | 0.486 | 1.03 | 1.25 |
| Zn2–Cl17 | 2.296 | 1 | 0.472 | 1.03 | 1.26 |
| Zn2–Cl7 | 2.300 | 1 | 0.466 | 1.03 | 1.26 |
| Zn1–Cl18 | 2.301 | 1 | 0.465 | 1.04 | 1.27 |
| Zn3–Cl13 | 2.311 | 1 | 0.453 | 1.04 | 1.27 |
| Zn1–Cl11 | 2.335 | 1 | 0.435 | 1.05 | 1.28 |
| Cu–Cl7 | 2.286 | 1 | 0.462 | 1.05 | 1.23 |
| Cu–Cl18 | 2.286 | 1 | 0.461 | 1.05 | 1.23 |
| Zn2–Se2 | 2.401 | 1 | 0.471 | 1.08 | 1.32 |
| Zn1–Se1 | 2.419 | 1 | 0.455 | 1.09 | 1.33 |
| Zn3–Se3 | 2.446 | 1 | 0.432 | 1.10 | 1.35 |
| Na3–Se1 | 2.992 | 1 | 0.081 | 1.17 | 1.83 |
| Na5–Se2 | 2.999 | 1 | 0.078 | 1.17 | 1.83 |
| Na5–Cl12 | 2.613 | 1 | 0.128 | 1.07 | 1.54 |
| Na3–Cl6 | 2.633 | 1 | 0.123 | 1.08 | 1.55 |
| Na1–Cl12 | 2.662 | 1 | 0.114 | 1.09 | 1.57 |
| Na4–Cl1 | 2.671 | 1 | 0.105 | 1.10 | 1.58 |
| Na5–Cl1 | 2.746 | 1 | 0.094 | 1.13 | 1.62 |
| Na3–Cl11 | 2.756 | 1 | 0.094 | 1.13 | 1.63 |
| Na4–Cl5 | 2.756 | 1 | 0.091 | 1.13 | 1.63 |
| Na1–Cl7 | 2.764 | 1 | 0.085 | 1.13 | 1.63 |
| Na4–Cl6 | 2.769 | 1 | 0.088 | 1.14 | 1.63 |
| Na5–Cl17 | 2.770 | 1 | 0.091 | 1.14 | 1.63 |
| Na2–Cl13 | 2.784 | 1 | 0.082 | 1.14 | 1.64 |
| Na1–Cl10 | 2.794 | 1 | 0.078 | 1.15 | 1.65 |
| Na2–Cl18 | 2.809 | 1 | 0.080 | 1.15 | 1.66 |
| Na3–Cl13 | 2.809 | 1 | 0.080 | 1.15 | 1.66 |
| Na2–Cl17 | 2.814 | 1 | 0.080 | 1.15 | 1.66 |
| Na2–Cl11 | 2.844 | 1 | 0.075 | 1.14 | 1.71 |
| Na5–Cl13 | 2.862 | 1 | 0.072 | 1.17 | 1.69 |
| Na4–Cl8 | 2.868 | 1 | 0.065 | 1.18 | 1.69 |
| Na1–Cl11 | 2.882 | 1 | 0.068 | 1.15 | 1.73 |
| Na1–Cl5 | 2.942 | 1 | 0.060 | 1.18 | 1.77 |
| Na2–Cl2 | 2.947 | 1 | 0.053 | 1.21 | 1.74 |
| Na2–Cl16 | 2.968 | 1 | 0.051 | 1.22 | 1.75 |
| Na1–Cl14 | 2.970 | 1 | 0.051 | 1.22 | 1.75 |
| Na4–Cl4 | 3.027 | 1 | 0.044 | 1.24 | 1.79 |
| Na3–Cl15 | 3.136 | 1 | 0.038 | 1.25 | 1.88 |
| Na4–Cl17 | 3.141 | 1 | 0.038 | 1.26 | 1.88 |
| Na5–Zn2 | 3.231 | 1 | 0.046 | 1.29 | 1.94 |
| Na3–Zn1 | 3.353 | 1 | 0.045 | 1.31 | 2.05 |

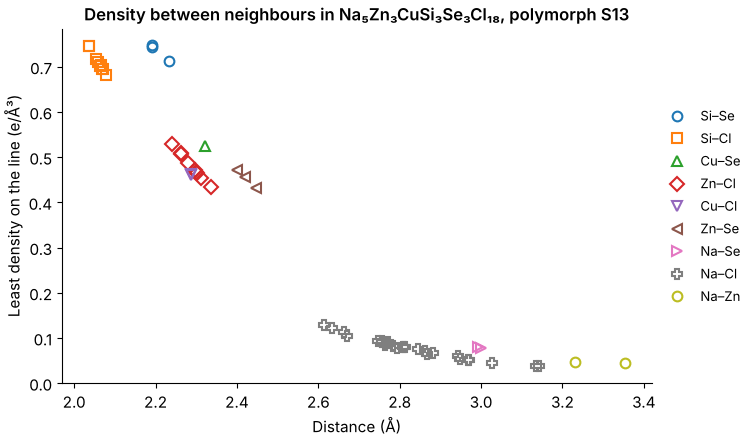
The least electron density on the straight line between each pair of neighbours, against their distance.

This is the density in e/Å³ along the densest contact of each pair of elements, against the share of the way from the first atom to the second.

| Share | Si–Se, 2.19 Å | Si–Cl, 2.04 Å | Cu–Se, 2.32 Å | Zn–Cl, 2.24 Å | Cu–Cl, 2.29 Å | Zn–Se, 2.40 Å | Na–Se, 2.99 Å | Na–Cl, 2.61 Å | Na–Zn, 3.23 Å |
| --- | --- | --- | --- | --- | --- | --- | --- | --- | --- |
| 0.15 | 13.9 | 18.1 | 27.7 | 32.2 | 28.9 | 26.6 | 5.26 | 8.16 | 3.97 |
| 0.20 | 3.96 | 5.61 | 10.9 | 12.4 | 11.6 | 9.32 | 1.62 | 2.94 | 1.11 |
| 0.25 | 1.4 | 1.9 | 4.08 | 4.59 | 4.41 | 3.28 | 0.515 | 1.06 | 0.33 |
| 0.30 | 0.842 | 0.944 | 1.69 | 1.86 | 1.81 | 1.34 | 0.186 | 0.404 | 0.114 |
| 0.35 | 0.751 | 0.752 | 0.873 | 0.916 | 0.878 | 0.712 | 0.0935 | 0.186 | 0.0562 |
| 0.40 | 0.755 | 0.766 | 0.593 | 0.599 | 0.549 | 0.512 | 0.0816 | 0.13 | 0.0463 |
| 0.45 | 0.78 | 0.846 | 0.524 | 0.528 | 0.462 | 0.471 | 0.103 | 0.145 | 0.0512 |
| 0.50 | 0.824 | 0.969 | 0.558 | 0.578 | 0.505 | 0.509 | 0.149 | 0.207 | 0.0638 |
| 0.55 | 0.897 | 1.14 | 0.66 | 0.718 | 0.641 | 0.604 | 0.223 | 0.32 | 0.0847 |
| 0.60 | 1.01 | 1.36 | 0.818 | 0.944 | 0.865 | 0.752 | 0.338 | 0.506 | 0.119 |
| 0.65 | 1.21 | 1.64 | 1.05 | 1.25 | 1.18 | 0.967 | 0.513 | 0.793 | 0.184 |
| 0.70 | 1.71 | 1.91 | 1.48 | 1.62 | 1.58 | 1.34 | 0.77 | 1.2 | 0.332 |
| 0.75 | 3.53 | 2.25 | 2.77 | 1.99 | 1.98 | 2.4 | 1.19 | 1.7 | 0.751 |
| 0.80 | 10.8 | 3.83 | 8.1 | 2.79 | 2.68 | 6.82 | 2.43 | 2.18 | 2.28 |
| 0.85 | 37.3 | 14.1 | 30 | 8.87 | 8.03 | 26.2 | 9.58 | 4.39 | 8.94 |

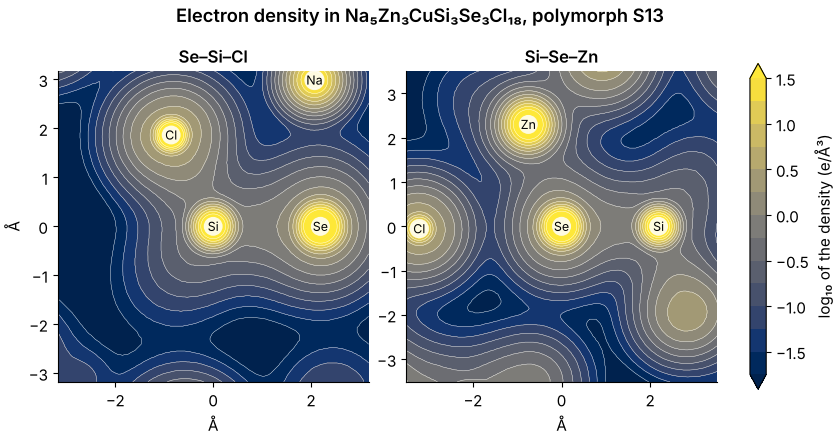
The density of all electrons in planes through Se–Si–Cl and Si–Se–Zn, with contours a quarter of a decade apart. Atoms within 0.35 Å of a plane are labelled.

The electron localisation function, ELF, is near 1 where electrons pair, 0.5 in a uniform gas, and near 0 between closed shells. It was found from the smooth valence orbitals on a grid of 60×64×64 points, so it is only qualitative near a nucleus, and means nothing inside the cores. These are its values along the same lines.

| Share | Si–Se | Si–Cl | Cu–Se | Zn–Cl | Cu–Cl | Zn–Se | Na–Se | Na–Cl | Na–Zn |
| --- | --- | --- | --- | --- | --- | --- | --- | --- | --- |
| 0.25 | 0.81 | 0.58 | 0.11 | 0.07 | 0.11 | 0.10 | 0.29 | 0.34 | 0.23 |
| 0.30 | 0.88 | 0.75 | 0.16 | 0.13 | 0.15 | 0.17 | 0.08 | 0.18 | 0.04 |
| 0.35 | 0.91 | 0.82 | 0.17 | 0.17 | 0.14 | 0.20 | 0.02 | 0.04 | 0.01 |
| 0.40 | 0.91 | 0.86 | 0.18 | 0.18 | 0.12 | 0.23 | 0.05 | 0.03 | 0.02 |
| 0.45 | 0.90 | 0.87 | 0.32 | 0.26 | 0.18 | 0.39 | 0.30 | 0.13 | 0.05 |
| 0.50 | 0.88 | 0.87 | 0.58 | 0.48 | 0.41 | 0.63 | 0.68 | 0.51 | 0.08 |
| 0.55 | 0.86 | 0.86 | 0.77 | 0.72 | 0.67 | 0.81 | 0.82 | 0.78 | 0.12 |
| 0.60 | 0.83 | 0.85 | 0.85 | 0.83 | 0.82 | 0.86 | 0.87 | 0.86 | 0.14 |
| 0.65 | 0.79 | 0.83 | 0.88 | 0.85 | 0.87 | 0.87 | 0.89 | 0.89 | 0.14 |
| 0.70 | 0.72 | 0.78 | 0.87 | 0.84 | 0.87 | 0.86 | 0.89 | 0.89 | 0.17 |
| 0.75 | 0.63 | 0.68 | 0.82 | 0.79 | 0.83 | 0.81 | 0.88 | 0.88 | 0.19 |

| Pair | Mean ELF where the density is least |
| --- | --- |
| Si–Se | 0.92 |
| Si–Cl | 0.84 |
| Cu–Se | 0.32 |
| Zn–Cl | 0.24 |
| Cu–Cl | 0.21 |
| Zn–Se | 0.38 |
| Na–Se | 0.03 |
| Na–Cl | 0.02 |
| Na–Zn | 0.02 |

Only the outer shell of Si counts in this ELF, which raises it beside that element even where a bond is ionic. A high value there doesn't show covalent bonding.

Its maxima above 0.6 that lie over 0.45 Å from every nucleus mark bonding pairs, lone pairs, or the closed outer shell of an anion or a cation. One this close to a heavy atom can lie inside its core. In a void with almost no density the function is unreliable. Those over 0.5 Å beyond the nearest atom's covalent radius aren't listed. This is the highest beside each site.

| Nearest site | ELF | Fractional position | Distance (Å) | Next nearest | Its distance (Å) |
| --- | --- | --- | --- | --- | --- |
| Se3 | 0.94 | 0.350 0.406 0.562 | 0.93 | Si2 | 2.67 |
| Se1 | 0.93 | 0.417 0.906 0.359 | 0.92 | Si3 | 2.61 |
| Se2 | 0.93 | 0.400 0.578 0.016 | 0.92 | Si1 | 2.59 |
| Si2 | 0.92 | 0.433 0.250 0.484 | 0.90 | Se3 | 1.34 |
| Cl2 | 0.92 | 0.767 0.781 0.266 | 0.77 | Si3 | 2.42 |
| Cl8 | 0.91 | 0.750 0.453 0.938 | 0.80 | Si1 | 2.43 |
| Si1 | 0.91 | 0.450 0.531 0.859 | 0.86 | Se2 | 1.35 |
| Cl14 | 0.91 | 0.700 0.219 0.594 | 0.80 | Si2 | 2.46 |
| Cl4 | 0.91 | 0.467 0.938 0.578 | 0.81 | Si2 | 2.49 |
| Si3 | 0.91 | 0.467 0.859 0.203 | 0.86 | Se1 | 1.33 |
| Cl10 | 0.91 | 0.500 0.562 0.250 | 0.77 | Si3 | 2.47 |
| Cl16 | 0.91 | 0.483 0.250 0.875 | 0.77 | Si1 | 2.44 |
| Cl9 | 0.91 | 0.617 0.125 0.266 | 0.80 | Si2 | 2.44 |
| Cl3 | 0.91 | 0.533 0.531 0.562 | 0.81 | Si1 | 2.52 |
| Cl15 | 0.91 | 0.533 0.859 0.906 | 0.76 | Si3 | 2.51 |
| Cl7 | 0.91 | 0.150 0.328 0.156 | 0.82 | Na3 | 2.59 |
| Cl18 | 0.90 | 0.200 0.750 0.109 | 0.78 | Cu | 2.63 |
| Cl6 | 0.90 | 0.200 0.422 0.766 | 0.74 | Zn2 | 2.58 |
| Cl1 | 0.90 | 0.083 0.812 0.547 | 0.79 | Na5 | 1.95 |
| Cl17 | 0.90 | 0.850 0.797 0.797 | 0.79 | Na4 | 2.50 |
| Cl12 | 0.90 | 0.217 0.094 0.438 | 0.78 | Zn3 | 2.56 |
| Cl13 | 0.90 | 0.133 0.109 0.859 | 0.82 | Na3 | 2.01 |
| Cl5 | 0.90 | 0.817 0.453 0.531 | 0.75 | Zn3 | 2.59 |
| Cl11 | 0.90 | 0.867 0.125 0.125 | 0.78 | Na2 | 2.30 |

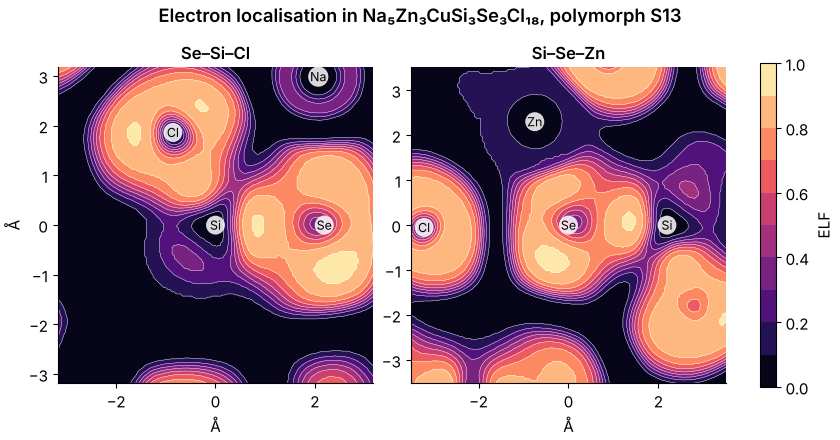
The electron localisation function of the valence electrons in planes through Se–Si–Cl and Si–Se–Zn. Atoms within 0.35 Å of a plane are labelled, and values inside their cores mean nothing. Any specks or ragged edges where the density is low are numerical noise.

VASP averages an electron's electrostatic energy in the smooth density over a small sphere round each nucleus. Between atoms of one element, a lower energy tends to bind the core electrons more tightly. It isn't a core level, which also feels exchange and correlation, and the true shape of the atom's own shells inside its sphere. So calculated core levels can split by more or less. These are VASP's values in eV, with the atoms in order of atomic number.

```
 average (electrostatic) potential at core
       1 -51.9841       2 -52.1477       3 -51.8929       4 -51.9945       5 -51.6404
       6 -92.2548       7 -92.4039       8 -92.2557       9-151.3959      10-152.7309
      11-152.5865      12-152.9186      13-151.3316      14-151.5418      15-152.0485
      16-152.7640      17-152.6920      18-152.8562      19-151.5977      20-151.3873
      21-151.6412      22-152.7916      23-152.7200      24-152.8858      25-151.6159
      26-151.9187      27 -61.1704      28 -71.7746      29 -71.8315      30 -71.7472
      31 -60.0528      32 -60.0486      33 -60.4886
```

| Site | Energy at the core (eV) | Below the element's mean (eV) | Madelung potential of the Bader charges (V) | Of the nominal charges (V) |
| --- | --- | --- | --- | --- |
| Na1 | -51.984 | +0.05 | -7.98 | -9.29 |
| Na2 | -52.148 | +0.22 | -8.03 | -9.48 |
| Na3 | -51.893 | -0.04 | -6.85 | -8.39 |
| Na4 | -51.995 | +0.06 | -8.16 | -9.67 |
| Na5 | -51.640 | -0.29 | -7.31 | -9.08 |
| Zn1 | -71.775 | -0.01 | -10.24 | -18.28 |
| Zn2 | -71.832 | +0.05 | -9.56 | -17.36 |
| Zn3 | -71.747 | -0.04 | -9.96 | -17.74 |
| Si1 | -92.255 | -0.05 | -20.81 | -31.29 |
| Si2 | -92.404 | +0.10 | -20.49 | -31.18 |
| Si3 | -92.256 | -0.05 | -20.85 | -31.46 |
| Cu | -61.170 | 0.00 | -5.99 | -10.63 |
| Se1 | -60.053 | -0.14 | +11.22 | +19.87 |
| Se2 | -60.049 | -0.15 | +11.41 | +20.30 |
| Se3 | -60.489 | +0.29 | +10.45 | +20.43 |
| Cl1 | -151.396 | -0.79 | +5.69 | +8.33 |
| Cl2 | -152.731 | +0.54 | +9.01 | +12.81 |
| Cl3 | -152.587 | +0.40 | +9.20 | +12.65 |
| Cl4 | -152.919 | +0.73 | +9.44 | +13.08 |
| Cl5 | -151.332 | -0.86 | +5.60 | +8.56 |
| Cl6 | -151.542 | -0.65 | +6.38 | +9.27 |
| Cl7 | -152.048 | -0.14 | +5.86 | +9.48 |
| Cl8 | -152.764 | +0.57 | +9.21 | +12.92 |
| Cl9 | -152.692 | +0.50 | +9.23 | +13.06 |
| Cl10 | -152.856 | +0.67 | +9.66 | +13.35 |
| Cl11 | -151.598 | -0.59 | +6.19 | +8.66 |
| Cl12 | -151.387 | -0.80 | +6.18 | +8.75 |
| Cl13 | -151.641 | -0.55 | +6.44 | +8.88 |
| Cl14 | -152.792 | +0.60 | +9.31 | +13.09 |
| Cl15 | -152.720 | +0.53 | +9.24 | +12.82 |
| Cl16 | -152.886 | +0.70 | +9.73 | +13.57 |
| Cl17 | -151.616 | -0.57 | +6.03 | +8.80 |
| Cl18 | -151.919 | -0.27 | +5.43 | +8.83 |

The Madelung potentials are Ewald sums over point charges at the other nuclei. A higher one binds electrons more tightly, but it leaves out the atom's own charge and the shapes of its neighbours, so it need not follow small shifts. Their energy, E = ½ Σ qV, is -5.57 eV per atom with the Bader charges and -12.99 with the nominal ones.

## Thermal expansion and heat capacity of polymorph S13

The phonons here are calculated in the learned interatomic potential that was used for the structure search.

A harmonic crystal doesn't expand. A real one does because its frequencies change with strain, so that straining it can lower the phonons' free energy at the cost of some elastic energy. Two routes are taken. The first expands to first order about the static structure, which gives every direction. The second finds the least of the free energy over several volumes, which also gives the bulk modulus against temperature, but it keeps the static shape of the cell at each volume. Neither includes the change of frequency that the phonons' own amplitudes bring.

### Polymorph S13

The structure (P1, 33 atoms) was taken from DFT and relaxed again in the learned potential, since phonons need a structure at rest in the forces that are used. Its volume went from 25.466 to 25.843 Å³ per atom, a change of 1.5%, and the furthest that an atom moved within the cell was 0.061 Å. The conventional cell is then a = 9.473, b = 10.257 and c = 10.546 Å, with α = 67.5°, β = 83.7° and γ = 64.5°.

The force constants come from moving each of the 33 atoms of the primitive cell by ±0.02 Å along three axes, in a supercell of 1551 atoms whose shortest repeat is 36.2 Å. On a mesh of 8×8×8 wave vectors, which avoids Γ, the frequencies reach 17.87 THz and average 5.42 THz. As interpolated, the lowest is imaginary, at 0.11i THz, and the 0.02% of the modes that are imaginary or under 0.1 THz are left out of every sum.



The mesh's modes are spread as follows, per atom of the crystal. Each mode is divided among the elements by their shares of its kinetic energy.

| Frequency (THz) | All | Na | Si | Cl | Cu | Zn | Se |
| --- | --- | --- | --- | --- | --- | --- | --- |
| 0.00 to 0.60 | 0.0220 | 0.0019 | 0.0013 | 0.0105 | 0.0011 | 0.0030 | 0.0041 |
| 0.60 to 1.19 | 0.2372 | 0.0156 | 0.0134 | 0.1323 | 0.0127 | 0.0179 | 0.0453 |
| 1.19 to 1.79 | 0.2997 | 0.0283 | 0.0117 | 0.1743 | 0.0225 | 0.0272 | 0.0356 |
| 1.79 to 2.38 | 0.2865 | 0.0430 | 0.0053 | 0.1642 | 0.0176 | 0.0340 | 0.0224 |
| 2.38 to 2.98 | 0.2151 | 0.0554 | 0.0026 | 0.1106 | 0.0063 | 0.0292 | 0.0110 |
| 2.98 to 3.57 | 0.1963 | 0.0557 | 0.0026 | 0.1059 | 0.0029 | 0.0226 | 0.0066 |
| 3.57 to 4.17 | 0.2414 | 0.0471 | 0.0050 | 0.1570 | 0.0044 | 0.0186 | 0.0093 |
| 4.17 to 4.77 | 0.1929 | 0.0718 | 0.0021 | 0.0976 | 0.0014 | 0.0074 | 0.0126 |
| 4.77 to 5.36 | 0.1577 | 0.0449 | 0.0035 | 0.0809 | 0.0008 | 0.0089 | 0.0186 |
| 5.36 to 5.96 | 0.1209 | 0.0262 | 0.0039 | 0.0631 | 0.0051 | 0.0060 | 0.0166 |
| 5.96 to 6.55 | 0.2121 | 0.0175 | 0.0224 | 0.1368 | 0.0029 | 0.0081 | 0.0243 |
| 6.55 to 7.15 | 0.1168 | 0.0211 | 0.0043 | 0.0420 | 0.0065 | 0.0124 | 0.0305 |
| 7.15 to 7.74 | 0.0953 | 0.0217 | 0.0008 | 0.0433 | 0.0056 | 0.0136 | 0.0103 |
| 7.74 to 8.34 | 0.0605 | 0.0016 | 0.0001 | 0.0427 | 0.0002 | 0.0153 | 0.0006 |
| 8.34 to 8.94 | 0.0910 | 0.0014 | 0.0001 | 0.0662 | 0.0009 | 0.0220 | 0.0005 |
| 8.94 to 9.53 | 0.0800 | 0.0009 | 0.0002 | 0.0554 | 0.0001 | 0.0230 | 0.0005 |
| 9.53 to 10.13 | 0.0109 | 0.0002 | 0.0000 | 0.0076 | 0.0000 | 0.0030 | 0.0001 |
| 10.13 to 10.72 | 0.0909 | 0.0000 | 0.0082 | 0.0650 | 0.0000 | 0.0001 | 0.0176 |
| 15.49 to 16.08 | 0.0283 | 0.0000 | 0.0194 | 0.0076 | 0.0000 | 0.0001 | 0.0012 |
| 16.08 to 16.68 | 0.1044 | 0.0001 | 0.0716 | 0.0298 | 0.0000 | 0.0001 | 0.0027 |
| 16.68 to 17.28 | 0.0786 | 0.0001 | 0.0532 | 0.0238 | 0.0000 | 0.0001 | 0.0014 |
| 17.28 to 17.87 | 0.0614 | 0.0000 | 0.0408 | 0.0198 | 0.0000 | 0.0000 | 0.0007 |

#### Heat capacity and entropy

With x = hν/kT, a mode adds k·x²eˣ/(eˣ − 1)² to the heat capacity, k[x/(eˣ − 1) − ln(1 − e⁻ˣ)] to the entropy, and hν/2 + kT ln(1 − e⁻ˣ) to the free energy. These are averaged over the mesh, and given per atom. The mean square frequency is 48.68 THz², which corresponds to a Debye temperature of (h/k)·√(5⟨ν²⟩/3) = 432 K.

| T (K) | Free energy (meV) | Energy (meV) | Entropy (k) | Cv (k) | Cv (J/(g K)) |
| --- | --- | --- | --- | --- | --- |
| 0 | 33.65 | 33.65 | 0.0000 | 0.0000 | 0.0000 |
| 30 | 33.33 | 34.30 | 0.3742 | 0.6486 | 0.1334 |
| 40 | 32.91 | 34.97 | 0.5967 | 0.9062 | 0.1864 |
| 50 | 32.30 | 35.85 | 0.8242 | 1.1363 | 0.2337 |
| 75 | 29.92 | 38.82 | 1.3769 | 1.5948 | 0.3280 |
| 100 | 26.40 | 42.62 | 1.8823 | 1.9148 | 0.3939 |
| 125 | 21.85 | 47.00 | 2.3352 | 2.1402 | 0.4402 |
| 150 | 16.37 | 51.80 | 2.7407 | 2.3043 | 0.4740 |
| 200 | 3.02 | 62.24 | 3.4362 | 2.5230 | 0.5190 |
| 250 | −13.07 | 73.42 | 4.0148 | 2.6570 | 0.5465 |
| 300 | −31.46 | 85.07 | 4.5074 | 2.7438 | 0.5644 |
| 350 | −51.82 | 97.03 | 4.9351 | 2.8026 | 0.5765 |
| 400 | −73.91 | 109.19 | 5.3121 | 2.8437 | 0.5849 |
| 450 | −97.54 | 121.52 | 5.6489 | 2.8736 | 0.5911 |
| 500 | −122.54 | 133.95 | 5.9529 | 2.8957 | 0.5956 |
| 600 | −176.19 | 159.04 | 6.4837 | 2.9258 | 0.6018 |
| 700 | −234.06 | 184.34 | 6.9362 | 2.9446 | 0.6057 |
| 800 | −295.57 | 209.77 | 7.3303 | 2.9571 | 0.6083 |
| 900 | −360.27 | 235.29 | 7.6791 | 2.9658 | 0.6100 |
| 1000 | −427.81 | 260.88 | 7.9919 | 2.9721 | 0.6113 |

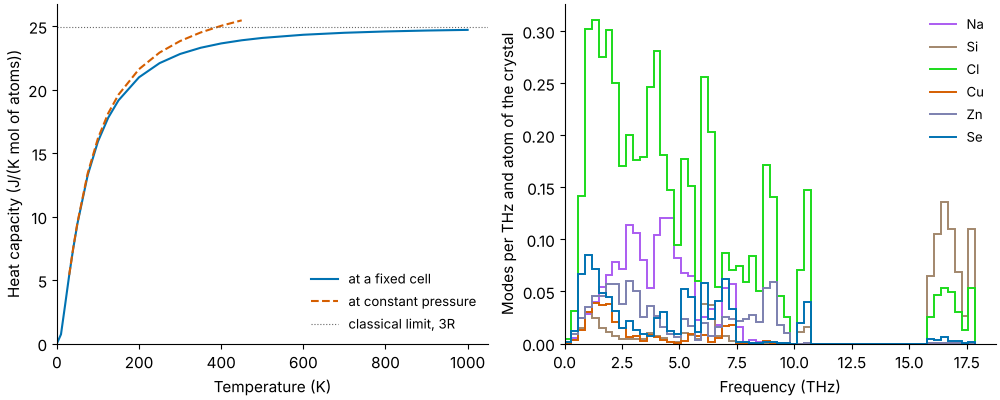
The lattice's heat capacity in S13 (left), and the density of the phonons from which it comes, divided among the elements by their shares of each mode's kinetic energy (right). The curve at constant pressure ends before the strain from warming passes 1.7% in the mean or 3% in one direction.

#### Stiffness

The cell was strained by ±0.6% in each of the six Voigt directions, with shears as engineering strains, and its atoms were relaxed each time. x, y and z are the Cartesian axes in which the conventional cell's unit vectors are a = (1.000, 0.000, 0.000), b = (0.430, 0.903, 0.000), c = (0.110, 0.371, 0.922). Stresses are in GPa, and positive in tension.

| Strain | xx | yy | zz | yz | xz | xy | Energy (meV/atom) | Largest shift (Å) |
| --- | --- | --- | --- | --- | --- | --- | --- | --- |
| +xx | 0.126 | 0.051 | 0.050 | 0.009 | −0.016 | −0.013 | 0.062 | 0.022 |
| −xx | −0.135 | −0.055 | −0.054 | −0.010 | 0.017 | 0.013 | 0.064 | 0.022 |
| +yy | 0.051 | 0.102 | 0.063 | −0.003 | 0.000 | 0.006 | 0.053 | 0.029 |
| −yy | −0.055 | −0.110 | −0.068 | 0.002 | −0.002 | −0.006 | 0.055 | 0.027 |
| +zz | 0.050 | 0.063 | 0.135 | −0.013 | −0.012 | −0.009 | 0.066 | 0.022 |
| −zz | −0.054 | −0.068 | −0.141 | 0.014 | 0.012 | 0.009 | 0.067 | 0.022 |
| +yz | 0.010 | −0.004 | −0.014 | 0.042 | 0.001 | −0.002 | 0.023 | 0.020 |
| −yz | −0.011 | 0.002 | 0.013 | −0.043 | −0.002 | 0.002 | 0.023 | 0.019 |
| +xz | −0.017 | 0.001 | −0.012 | 0.002 | 0.030 | −0.002 | 0.017 | 0.014 |
| −xz | 0.016 | −0.001 | 0.011 | −0.002 | −0.031 | 0.001 | 0.015 | 0.014 |
| +xy | −0.013 | 0.005 | −0.009 | −0.002 | −0.002 | 0.033 | 0.019 | 0.016 |
| −xy | 0.013 | −0.007 | 0.008 | 0.002 | 0.001 | −0.033 | 0.016 | 0.016 |

Each column of the stiffness is the difference between two such stresses over 0.012. So C₁₁ = (0.126 − (−0.135))/0.012 = 21.7 GPa. Making the matrix symmetric and giving it the relaxed structure's symmetry changes no entry by more than 0.1 GPa.

| C (GPa) | xx | yy | zz | yz | xz | xy |
| --- | --- | --- | --- | --- | --- | --- |
| xx | 21.7 | 8.8 | 8.6 | 1.7 | −2.7 | −2.2 |
| yy | 8.8 | 17.7 | 10.9 | −0.5 | 0.2 | 1.0 |
| zz | 8.6 | 10.9 | 22.9 | −2.3 | −2.0 | −1.5 |
| yz | 1.7 | −0.5 | −2.3 | 7.1 | 0.3 | −0.3 |
| xz | −2.7 | 0.2 | −2.0 | 0.3 | 5.1 | −0.3 |
| xy | −2.2 | 1.0 | −1.5 | −0.3 | −0.3 | 5.5 |

Its least eigenvalue is 3.2 GPa, so it resists every strain. Its inverse is the compliance S, and one over the sum of S's upper left nine entries is the static bulk modulus under even pressure, 12.5 GPa.

#### Grüneisen parameters

The force constants were calculated again in each of the twelve strained cells. A mode with eigenvector e and angular frequency ω then has γᵢ = −⟨e|∂D/∂εᵢ|e⟩/(2ω²) = −∂ln ω/∂εᵢ, where D is the dynamical matrix, and its volume parameter is the mean of γ along x, y and z. The optical modes at Γ are these. Modes within 0.005 THz share their mean. No separate long-range electric term is added to the phonons, so the splitting of longitudinal from transverse optical modes is missing at Γ and rough near it.

| Mode | THz | Mostly | γ xx | γ yy | γ zz | γ volume |
| --- | --- | --- | --- | --- | --- | --- |
| 4 | 0.79 | Cl 47% | −0.38 | 1.51 | 1.54 | 0.89 |
| 5 | 0.96 | Cl 69% | 1.99 | 1.83 | 1.66 | 1.82 |
| 6 | 1.06 | Cl 50% | 0.83 | 2.73 | 2.84 | 2.13 |
| 7 | 1.08 | Cl 69% | 2.70 | 3.53 | 3.08 | 3.10 |
| 8 | 1.14 | Cl 58% | 1.47 | 2.40 | 2.17 | 2.01 |
| 9 | 1.20 | Cl 65% | 1.68 | 2.15 | 1.72 | 1.85 |
| 10 | 1.22 | Cl 66% | 2.34 | 3.14 | 1.34 | 2.27 |
| 11 | 1.28 | Cl 67% | 1.76 | 3.24 | 2.51 | 2.50 |
| 12 | 1.34 | Cl 45% | 3.40 | 2.87 | 0.57 | 2.28 |
| 13 | 1.43 | Cl 57% | 1.59 | 2.42 | 1.34 | 1.78 |
| 14 | 1.45 | Cl 60% | 2.09 | 2.49 | 2.52 | 2.37 |
| 15 | 1.50 | Cl 60% | 1.65 | 2.23 | 2.13 | 2.00 |
| 16 | 1.56 | Cl 56% | 2.00 | 2.02 | 3.15 | 2.39 |
| 17 | 1.66 | Cl 54% | 1.74 | 3.37 | 0.89 | 2.00 |
| 18 | 1.71 | Cl 62% | 1.64 | 3.86 | 2.42 | 2.64 |
| 19 | 1.84 | Cl 61% | 1.76 | 2.83 | 2.14 | 2.24 |
| 20 | 1.85 | Cl 48% | 1.22 | 1.22 | 1.66 | 1.37 |
| 21 | 1.88 | Cl 41% | 1.74 | 1.30 | 0.46 | 1.17 |
| 22 | 1.93 | Cl 67% | 3.39 | 2.00 | 1.03 | 2.14 |
| 23 | 2.00 | Cl 63% | 2.24 | 2.34 | 1.50 | 2.02 |
| 24 | 2.10 | Cl 65% | 1.63 | 0.99 | 0.62 | 1.08 |
| 25 | 2.16 | Cl 71% | 2.32 | 2.41 | 2.17 | 2.30 |
| 26 | 2.25 | Cl 49% | 1.66 | 0.76 | 1.47 | 1.30 |
| 27 | 2.26 | Cl 55% | 1.46 | 2.30 | 1.66 | 1.81 |
| 28 | 2.40 | Cl 54% | 1.45 | 1.76 | 0.79 | 1.33 |
| 29 | 2.45 | Cl 51% | 1.50 | 1.06 | 1.15 | 1.24 |
| 30 | 2.52 | Cl 60% | 1.89 | 1.59 | 1.61 | 1.70 |
| 31 | 2.63 | Cl 48% | 1.63 | 1.63 | 1.59 | 1.62 |
| 32 | 2.72 | Cl 46% | 0.46 | 0.95 | 1.33 | 0.91 |
| 33 | 2.87 | Cl 42% | 0.48 | 1.60 | 1.02 | 1.03 |
| 34 | 2.89 | Cl 53% | 0.90 | 1.66 | 1.17 | 1.24 |
| 35 | 2.91 | Cl 41% | 1.43 | 1.54 | 1.49 | 1.48 |
| 36 | 3.02 | Cl 55% | 0.37 | 0.90 | 0.93 | 0.74 |
| 37 | 3.14 | Cl 49% | 1.64 | 1.94 | 2.00 | 1.86 |
| 38 | 3.23 | Cl 46% | 1.26 | 1.46 | 1.35 | 1.36 |
| 39 | 3.36 | Cl 63% | 1.26 | 1.49 | 1.66 | 1.47 |
| 40 | 3.38 | Cl 70% | 0.82 | 1.07 | 0.98 | 0.95 |
| 41 | 3.44 | Cl 55% | 0.26 | 1.36 | 1.22 | 0.95 |
| 42 | 3.56 | Cl 57% | 0.77 | 0.89 | 1.37 | 1.01 |
| 43 | 3.74 | Cl 61% | 0.68 | 1.30 | 1.16 | 1.05 |
| 44 | 3.75 | Cl 75% | 0.67 | 0.52 | 0.77 | 0.65 |
| 45 | 3.85 | Cl 66% | 0.55 | 0.76 | 1.01 | 0.78 |
| 46 | 3.91 | Cl 75% | 0.98 | 0.79 | 0.82 | 0.87 |
| 47 | 4.01 | Cl 54% | 2.11 | 0.95 | 2.17 | 1.74 |
| 48 | 4.08 | Cl 69% | 1.14 | 1.18 | 1.44 | 1.25 |
| 49 | 4.10 | Cl 58% | 0.87 | 0.67 | 0.68 | 0.74 |
| 50 | 4.17 | Cl 57% | 1.25 | 0.59 | 1.53 | 1.13 |
| 51 | 4.27 | Cl 54% | 1.08 | 0.95 | 1.42 | 1.15 |
| 52 | 4.31 | Cl 55% | 0.95 | 0.57 | 1.06 | 0.86 |
| 53 | 4.37 | Cl 45% | 0.80 | 1.40 | 1.79 | 1.33 |
| 54 | 4.48 | Cl 50% | 0.75 | 0.93 | 1.02 | 0.90 |
| 55 | 4.65 | Cl 46% | 0.70 | 0.81 | 1.29 | 0.93 |
| 56 | 4.75 | Cl 49% | 0.79 | 0.85 | 0.84 | 0.83 |
| 57 | 4.87 | Na 53% | 0.27 | 1.53 | 1.91 | 1.24 |
| 58 | 4.93 | Cl 58% | 0.23 | 0.61 | 0.95 | 0.60 |
| 59 | 5.11 | Cl 49% | 0.58 | 0.79 | 0.94 | 0.77 |
| 60 | 5.21 | Cl 56% | 0.29 | 0.30 | 0.42 | 0.34 |
| 61 | 5.30 | Cl 57% | 0.36 | 0.32 | 0.50 | 0.39 |
| 62 | 5.38 | Cl 56% | 0.41 | 0.33 | 0.10 | 0.28 |
| 63 | 5.46 | Na 46% | 1.51 | 0.12 | 1.16 | 0.93 |
| 64 | 5.56 | Cl 54% | 0.15 | 0.46 | 0.58 | 0.40 |
| 65 | 5.88 | Cl 55% | 0.37 | 0.68 | 0.35 | 0.47 |
| 66 | 6.01 | Cl 61% | 0.21 | 0.33 | 0.31 | 0.28 |
| 67 | 6.07 | Cl 60% | 0.25 | 0.33 | 0.47 | 0.35 |
| 68 | 6.18 | Cl 69% | 0.18 | 0.18 | 0.31 | 0.22 |
| 69 | 6.19 | Cl 66% | 0.30 | 0.32 | 0.34 | 0.32 |
| 70 | 6.26 | Cl 76% | 0.44 | 0.31 | 0.18 | 0.31 |
| 71 | 6.31 | Cl 74% | 0.52 | 0.30 | 0.23 | 0.35 |
| 72 | 6.38 | Cl 49% | 0.65 | 0.93 | 0.57 | 0.72 |
| 73 | 6.68 | Cl 39% | 0.41 | 0.31 | 0.31 | 0.34 |
| 74 | 6.80 | Cl 33% | 0.15 | 0.65 | 1.02 | 0.60 |
| 75 | 6.92 | Cl 38% | 0.04 | 0.86 | 1.44 | 0.78 |
| 76 | 7.09 | Se 35% | 0.28 | 0.49 | 0.47 | 0.41 |
| 77 | 7.14 | Se 31% | 0.20 | 0.50 | 0.37 | 0.36 |
| 78 | 7.30 | Na 55% | 0.14 | 1.07 | 1.96 | 1.06 |
| 79 | 7.52 | Cl 71% | 0.66 | 0.39 | 0.71 | 0.59 |
| 80 | 8.02 | Cl 67% | 0.57 | 0.33 | 0.63 | 0.51 |
| 81 | 8.11 | Cl 75% | 0.66 | 0.11 | 0.72 | 0.50 |
| 82 | 8.61 | Cl 72% | 0.47 | 0.40 | 0.66 | 0.51 |
| 83 | 8.70 | Cl 72% | 0.38 | 0.35 | 0.69 | 0.47 |
| 84 | 8.87 | Cl 75% | 0.17 | 0.15 | 0.38 | 0.23 |
| 85 | 8.94 | Cl 67% | 0.66 | 0.12 | 0.31 | 0.36 |
| 86 | 9.03 | Cl 72% | 0.19 | 0.52 | 0.45 | 0.38 |
| 87 | 9.50 | Cl 70% | 0.49 | 0.49 | 1.08 | 0.69 |
| 88 | 10.41 | Cl 69% | 0.17 | 0.06 | 0.06 | 0.10 |
| 89 | 10.57 | Cl 72% | 0.17 | 0.11 | 0.09 | 0.12 |
| 90 | 10.61 | Cl 73% | 0.20 | 0.11 | 0.15 | 0.15 |
| 91 | 15.99 | Si 69% | 0.16 | 0.08 | −0.06 | 0.06 |
| 92 | 16.13 | Si 65% | 0.10 | 0.05 | 0.02 | 0.06 |
| 93 | 16.28 | Si 71% | 0.20 | 0.07 | −0.04 | 0.08 |
| 94 | 16.49 | Si 70% | 0.18 | 0.07 | −0.08 | 0.05 |
| 95 | 16.65 | Si 67% | 0.16 | 0.08 | −0.01 | 0.08 |
| 96 | 16.80 | Si 69% | 0.09 | −0.05 | −0.01 | 0.01 |
| 97 | 17.02 | Si 67% | 0.01 | 0.03 | 0.32 | 0.12 |
| 98 | 17.56 | Si 66% | 0.02 | 0.04 | 0.15 | 0.07 |
| 99 | 17.71 | Si 67% | 0.00 | 0.05 | 0.16 | 0.07 |

Over the whole mesh, with the branches numbered by frequency at each wave vector:

| Branch | Range (THz) | Mean γ | Its standard deviation | Heat capacity at 300 K (k) | Mostly |
| --- | --- | --- | --- | --- | --- |
| 1 | 0.11i to 0.75 | 1.93 | 0.92 | 0.984 | Cl 48% |
| 2 | 0.13 to 0.83 | 2.06 | 0.62 | 0.999 | Cl 49% |
| 3 | 0.19 to 0.89 | 1.91 | 0.66 | 0.999 | Cl 50% |
| 4 | 0.76 to 0.96 | 2.21 | 0.60 | 0.998 | Cl 53% |
| 5 | 0.86 to 1.02 | 2.21 | 0.47 | 0.998 | Cl 58% |
| 6 | 0.94 to 1.07 | 2.11 | 0.37 | 0.998 | Cl 59% |
| 7 | 1.04 to 1.14 | 2.22 | 0.38 | 0.997 | Cl 61% |
| 8 | 1.09 to 1.19 | 2.28 | 0.34 | 0.997 | Cl 60% |
| 9 | 1.13 to 1.25 | 2.32 | 0.35 | 0.997 | Cl 59% |
| 10 | 1.18 to 1.31 | 2.22 | 0.33 | 0.997 | Cl 58% |
| 11 | 1.22 to 1.36 | 2.13 | 0.26 | 0.996 | Cl 61% |
| 12 | 1.30 to 1.40 | 2.14 | 0.28 | 0.996 | Cl 57% |
| 13 | 1.36 to 1.47 | 2.00 | 0.25 | 0.996 | Cl 56% |
| 14 | 1.40 to 1.53 | 2.09 | 0.33 | 0.995 | Cl 61% |
| 15 | 1.49 to 1.63 | 2.01 | 0.30 | 0.995 | Cl 58% |
| 16 | 1.53 to 1.70 | 2.10 | 0.26 | 0.995 | Cl 60% |
| 17 | 1.62 to 1.72 | 1.92 | 0.27 | 0.994 | Cl 58% |
| 18 | 1.70 to 1.79 | 1.90 | 0.38 | 0.994 | Cl 55% |
| 19 | 1.74 to 1.84 | 1.84 | 0.25 | 0.993 | Cl 55% |
| 20 | 1.80 to 1.90 | 1.73 | 0.22 | 0.993 | Cl 56% |
| 21 | 1.85 to 1.98 | 1.80 | 0.24 | 0.992 | Cl 59% |
| 22 | 1.91 to 2.02 | 1.77 | 0.29 | 0.992 | Cl 59% |
| 23 | 1.95 to 2.07 | 1.78 | 0.24 | 0.991 | Cl 61% |
| 24 | 2.00 to 2.14 | 1.72 | 0.23 | 0.991 | Cl 58% |
| 25 | 2.09 to 2.21 | 1.75 | 0.23 | 0.990 | Cl 59% |
| 26 | 2.16 to 2.26 | 1.62 | 0.26 | 0.990 | Cl 54% |
| 27 | 2.23 to 2.35 | 1.68 | 0.23 | 0.989 | Cl 57% |
| 28 | 2.31 to 2.41 | 1.57 | 0.23 | 0.988 | Cl 55% |
| 29 | 2.35 to 2.54 | 1.54 | 0.22 | 0.987 | Cl 55% |
| 30 | 2.45 to 2.57 | 1.32 | 0.23 | 0.987 | Cl 53% |
| 31 | 2.52 to 2.65 | 1.36 | 0.21 | 0.986 | Cl 55% |
| 32 | 2.69 to 2.79 | 1.26 | 0.16 | 0.984 | Cl 49% |
| 33 | 2.76 to 2.86 | 1.17 | 0.14 | 0.983 | Cl 52% |
| 34 | 2.79 to 2.89 | 1.33 | 0.20 | 0.983 | Cl 48% |
| 35 | 2.87 to 2.98 | 1.27 | 0.20 | 0.982 | Cl 49% |
| 36 | 3.00 to 3.11 | 0.99 | 0.15 | 0.980 | Cl 49% |
| 37 | 3.10 to 3.18 | 1.41 | 0.19 | 0.979 | Cl 49% |
| 38 | 3.16 to 3.26 | 1.41 | 0.16 | 0.978 | Cl 48% |
| 39 | 3.21 to 3.35 | 1.31 | 0.15 | 0.977 | Cl 56% |
| 40 | 3.29 to 3.43 | 1.11 | 0.13 | 0.976 | Cl 61% |
| 41 | 3.42 to 3.53 | 1.06 | 0.09 | 0.975 | Cl 58% |
| 42 | 3.50 to 3.69 | 1.01 | 0.10 | 0.973 | Cl 56% |
| 43 | 3.68 to 3.76 | 0.85 | 0.09 | 0.971 | Cl 72% |
| 44 | 3.75 to 3.81 | 0.68 | 0.09 | 0.970 | Cl 70% |
| 45 | 3.80 to 3.89 | 0.75 | 0.08 | 0.969 | Cl 71% |
| 46 | 3.84 to 3.95 | 0.80 | 0.08 | 0.968 | Cl 71% |
| 47 | 3.95 to 4.05 | 1.18 | 0.20 | 0.966 | Cl 62% |
| 48 | 3.99 to 4.13 | 1.07 | 0.20 | 0.965 | Cl 60% |
| 49 | 4.08 to 4.17 | 1.18 | 0.20 | 0.965 | Cl 58% |
| 50 | 4.11 to 4.23 | 1.35 | 0.20 | 0.964 | Cl 56% |
| 51 | 4.26 to 4.33 | 1.11 | 0.21 | 0.962 | Cl 55% |
| 52 | 4.31 to 4.39 | 1.17 | 0.15 | 0.961 | Cl 52% |
| 53 | 4.38 to 4.49 | 1.07 | 0.08 | 0.959 | Cl 43% |
| 54 | 4.47 to 4.61 | 0.89 | 0.08 | 0.957 | Cl 53% |
| 55 | 4.62 to 4.69 | 0.91 | 0.10 | 0.955 | Cl 47% |
| 56 | 4.70 to 4.84 | 0.98 | 0.07 | 0.953 | Cl 52% |
| 57 | 4.74 to 4.92 | 1.04 | 0.10 | 0.952 | Na 46% |
| 58 | 4.94 to 5.14 | 0.72 | 0.06 | 0.948 | Cl 52% |
| 59 | 5.07 to 5.19 | 0.60 | 0.09 | 0.946 | Cl 49% |
| 60 | 5.21 to 5.27 | 0.35 | 0.05 | 0.944 | Cl 54% |
| 61 | 5.28 to 5.35 | 0.41 | 0.06 | 0.942 | Cl 56% |
| 62 | 5.35 to 5.47 | 0.42 | 0.08 | 0.940 | Cl 54% |
| 63 | 5.46 to 5.57 | 0.74 | 0.11 | 0.937 | Cl 48% |
| 64 | 5.55 to 5.71 | 0.51 | 0.10 | 0.936 | Cl 51% |
| 65 | 5.86 to 5.94 | 0.43 | 0.03 | 0.929 | Cl 56% |
| 66 | 5.97 to 6.04 | 0.33 | 0.07 | 0.927 | Cl 59% |
| 67 | 6.03 to 6.10 | 0.37 | 0.08 | 0.925 | Cl 61% |
| 68 | 6.15 to 6.19 | 0.29 | 0.02 | 0.923 | Cl 67% |
| 69 | 6.19 to 6.23 | 0.28 | 0.01 | 0.922 | Cl 65% |
| 70 | 6.26 to 6.30 | 0.30 | 0.02 | 0.920 | Cl 76% |
| 71 | 6.28 to 6.32 | 0.34 | 0.02 | 0.919 | Cl 75% |
| 72 | 6.36 to 6.47 | 0.66 | 0.05 | 0.917 | Cl 49% |
| 73 | 6.67 to 6.73 | 0.36 | 0.03 | 0.909 | Cl 39% |
| 74 | 6.81 to 6.89 | 0.54 | 0.07 | 0.906 | Cl 36% |
| 75 | 6.90 to 7.00 | 0.73 | 0.05 | 0.903 | Cl 37% |
| 76 | 7.09 to 7.18 | 0.49 | 0.03 | 0.898 | Se 31% |
| 77 | 7.15 to 7.27 | 0.45 | 0.07 | 0.896 | Cl 30% |
| 78 | 7.29 to 7.50 | 0.97 | 0.05 | 0.891 | Na 50% |
| 79 | 7.52 to 7.74 | 0.60 | 0.04 | 0.886 | Cl 68% |
| 80 | 7.97 to 8.07 | 0.50 | 0.01 | 0.874 | Cl 69% |
| 81 | 8.11 to 8.35 | 0.50 | 0.02 | 0.868 | Cl 72% |
| 82 | 8.56 to 8.69 | 0.63 | 0.07 | 0.856 | Cl 69% |
| 83 | 8.68 to 8.79 | 0.35 | 0.06 | 0.852 | Cl 74% |
| 84 | 8.84 to 8.93 | 0.24 | 0.02 | 0.848 | Cl 75% |
| 85 | 8.95 to 9.06 | 0.36 | 0.03 | 0.844 | Cl 68% |
| 86 | 9.03 to 9.16 | 0.36 | 0.01 | 0.841 | Cl 70% |
| 87 | 9.49 to 9.62 | 0.67 | 0.01 | 0.827 | Cl 70% |
| 88 | 10.41 to 10.42 | 0.09 | 0.00 | 0.798 | Cl 70% |
| 89 | 10.57 to 10.58 | 0.13 | 0.00 | 0.792 | Cl 72% |
| 90 | 10.60 to 10.62 | 0.15 | 0.00 | 0.791 | Cl 73% |
| 91 | 15.99 to 16.09 | 0.07 | 0.00 | 0.594 | Si 69% |
| 92 | 16.15 to 16.33 | 0.07 | 0.02 | 0.587 | Si 66% |
| 93 | 16.29 to 16.44 | 0.09 | 0.02 | 0.581 | Si 71% |
| 94 | 16.48 to 16.63 | 0.04 | 0.02 | 0.575 | Si 69% |
| 95 | 16.60 to 16.84 | 0.06 | 0.02 | 0.569 | Si 68% |
| 96 | 16.74 to 17.02 | 0.05 | 0.03 | 0.565 | Si 68% |
| 97 | 17.03 to 17.30 | 0.12 | 0.01 | 0.553 | Si 68% |
| 98 | 17.53 to 17.70 | 0.06 | 0.00 | 0.537 | Si 66% |
| 99 | 17.67 to 17.87 | 0.07 | 0.00 | 0.532 | Si 67% |

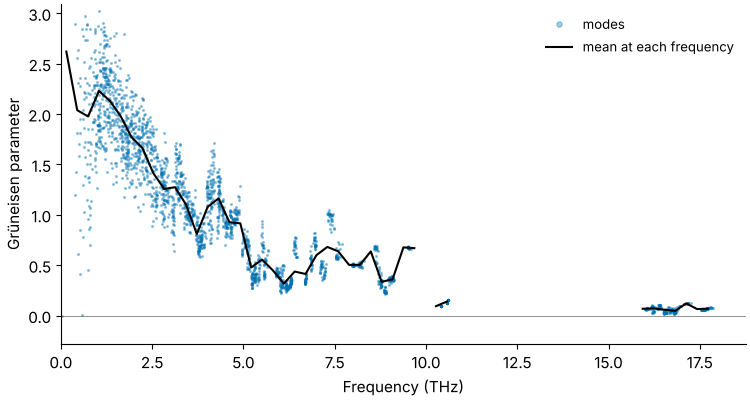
The volume Grüneisen parameters of 2,500 modes of S13 picked at random from the mesh, of which 10 lie outside the plot. A positive one softens as the crystal swells. Modes with a negative one hold 0.0% of the heat capacity at 300 K.

#### Expansion to first order

Warming at a fixed cell builds up a thermal pressure, positive in compression, whose slope with temperature is Σ c·γᵢ/V over the modes, where c is a mode's heat capacity. Letting the cell yield turns that into α = S·Σ c·γ/V. At 300 K, Cv = 2.7438 k per atom and V = 25.843 Å³ per atom, so Cv/V = 1.4659 MPa/K.

| Direction | γ, weighted by heat capacity | Thermal pressure's slope (MPa/K) | α (10⁻⁶/K) |
| --- | --- | --- | --- |
| xx | 0.997 | 1.462 | 26.90 |
| yy | 1.205 | 1.766 | 66.34 |
| zz | 1.117 | 1.637 | 34.25 |
| yz | 0.108 | 0.158 | 30.05 |
| xz | 0.006 | 0.008 | 25.07 |
| xy | −0.065 | −0.095 | −7.09 |

The first three add up to a volume coefficient of 127.5×10⁻⁶/K, and the shears are engineering strains. The tensor's principal values are 14.6, 40.6, 72.3×10⁻⁶/K. Zero-point motion alone swells the static cell by 0.91% in volume. The heat capacity at constant pressure adds T·V·α·C·α, which is 0.1225 k per atom at 300 K.

| T (K) | γ = αBV/Cv | α along a (10⁻⁶/K) | along b | along c | α volume | Volume over the static one (%) | Cp (J/(K mol of atoms)) |
| --- | --- | --- | --- | --- | --- | --- | --- |
| 30 | 1.899 | 9.52 | 30.10 | 22.68 | 52.44 | 0.977 | 5.412 |
| 40 | 1.761 | 13.29 | 36.70 | 28.87 | 67.96 | 1.037 | 7.577 |
| 50 | 1.646 | 16.06 | 41.13 | 33.51 | 79.65 | 1.111 | 9.518 |
| 75 | 1.449 | 20.32 | 47.54 | 40.80 | 98.42 | 1.336 | 13.417 |
| 100 | 1.335 | 22.62 | 50.84 | 44.69 | 108.86 | 1.597 | 16.173 |
| 125 | 1.264 | 24.00 | 52.74 | 46.95 | 115.14 | 1.877 | 18.145 |
| 150 | 1.214 | 24.90 | 53.93 | 48.34 | 119.14 | 2.170 | 19.608 |
| 200 | 1.152 | 25.97 | 55.24 | 49.89 | 123.71 | 2.779 | 21.619 |
| 250 | 1.115 | 26.55 | 55.90 | 50.68 | 126.10 | 3.404 | 22.923 |
| 300 | 1.091 | 26.90 | 56.28 | 51.12 | 127.49 | 4.038 | 23.832 |
| 350 | 1.076 | 27.13 | 56.51 | 51.40 | 128.36 | 4.678 | 24.506 |
| 400 | 1.065 | 27.28 | 56.66 | 51.59 | 128.95 | 5.321 | 25.032 |
| 450 | 1.057 | 27.39 | 56.76 | 51.71 | 129.36 | 5.967 | 25.463 |

Under 30 K the mesh is too coarse for the few modes that count. By 500 K the strain from warming has passed 1.7% in the mean or 3% in one direction, and a theory of first order gives no value.

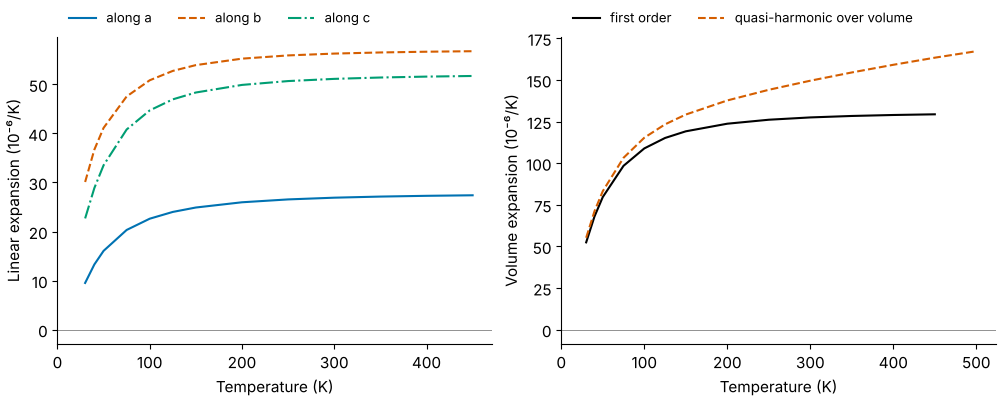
The coefficients of thermal expansion of S13, along the conventional cell's axes to first order (left) and of its volume (right). The first-order curves end before the strain from warming passes 1.7% in the mean or 3% in one direction. The quasi-harmonic curve ends where its least free energy leaves the volumes in the fit, or at 1,000 K.

#### The quasi-harmonic approximation over volume

At each of these volumes the cell's shape and the atoms were relaxed in the static potential, and the phonons were calculated again. Energies are in meV per atom, the static one being measured from the static minimum.

| Change (%) | Volume (Å³/atom) | Static energy | Static pressure (GPa) | Lowest mode (THz) | Mean (THz) | Phonons' free energy at 0 K | 300 K | 600 K | 900 K | In the fit |
| --- | --- | --- | --- | --- | --- | --- | --- | --- | --- | --- |
| −3.5 | 24.939 | 1.39 | 0.519 | 0.10i | 5.538 | 34.35 | −28.58 | −170.57 | −351.88 | yes |
| −2.0 | 25.326 | 0.43 | 0.276 | 0.11i | 5.487 | 34.04 | −29.82 | −172.98 | −355.47 | yes |
| −1.0 | 25.585 | 0.10 | 0.132 | 0.11i | 5.454 | 33.84 | −30.64 | −174.60 | −357.89 | yes |
| 0.0 | 25.843 | 0.00 | 0.000 | 0.11i | 5.424 | 33.65 | −31.45 | −176.19 | −360.26 | yes |
| 1.0 | 26.102 | 0.10 | −0.119 | 0.11i | 5.395 | 33.47 | −32.25 | −177.76 | −362.60 | yes |
| 2.0 | 26.360 | 0.38 | −0.226 | 0.11i | 5.368 | 33.30 | −33.07 | −179.36 | −365.01 | yes |
| 3.5 | 26.748 | 1.10 | −0.365 | 0.10i | 5.330 | 33.06 | −34.31 | −181.79 | −368.64 | yes |
| 5.0 | 27.136 | 2.12 | −0.478 | 0.12i | 5.300 | 32.88 | −35.27 | −183.69 | −371.47 | yes |
| 7.0 | 27.652 | 3.86 | −0.594 | 0.15i | 5.264 | 32.66 | −36.57 | −186.25 | −375.31 | yes |
| 9.5 | 28.298 | 6.44 | −0.676 | 0.17i | 5.232 | 32.46 | −38.02 | −189.12 | −379.60 | yes |

Modes that are imaginary or under 0.1 THz are left out of the sums, and take their entropy with them. So the fit uses the longest run of volumes round the static one in which a real lowest mode keeps a third of its frequency, the share that is left out changes by under 0.05%, the cell relaxed, and the results lie on smooth curves.

The static energy is fitted by a third-order Birch–Murnaghan curve, which gives the calculated pressures within 0.02 GPa, and the phonons' free energy by a parabola, which misses it at 300 K by at most 0.112 meV per atom. Their sum F is least at the equilibrium volume. There B = V·∂²F/∂V², α = (∂s/∂V)/B with s the entropy, and Cp = Cv + T·V·B·α².

| T (K) | Volume (Å³/atom) | B (GPa) | α volume (10⁻⁶/K) | The same to first order | Cp (J/(K mol of atoms)) |
| --- | --- | --- | --- | --- | --- |
| 0 | 26.0677 | 12.2 | 0.0 | 0.0 | 0.000 |
| 50 | 26.1223 | 11.9 | 83.2 | 79.7 | 9.620 |
| 75 | 26.1836 | 11.7 | 103.2 | 98.4 | 13.509 |
| 100 | 26.2558 | 11.4 | 115.3 | 108.9 | 16.254 |
| 125 | 26.3339 | 11.1 | 123.3 | 115.1 | 18.215 |
| 150 | 26.4179 | 10.9 | 129.2 | 119.1 | 19.668 |
| 200 | 26.5951 | 10.3 | 137.7 | 123.7 | 21.666 |
| 250 | 26.7833 | 9.8 | 144.1 | 126.1 | 22.963 |
| 300 | 26.9807 | 9.3 | 149.5 | 127.5 | 23.868 |
| 350 | 27.1864 | 8.8 | 154.5 | 128.4 | 24.539 |
| 400 | 27.4006 | 8.3 | 159.1 | 128.9 | 25.061 |
| 450 | 27.6223 | 7.8 | 163.4 | 129.4 | 25.484 |
| 500 | 27.8516 | 7.4 | 167.3 | none | 25.835 |

By 600 K the least free energy has left the volumes in the fit, and no value is given.

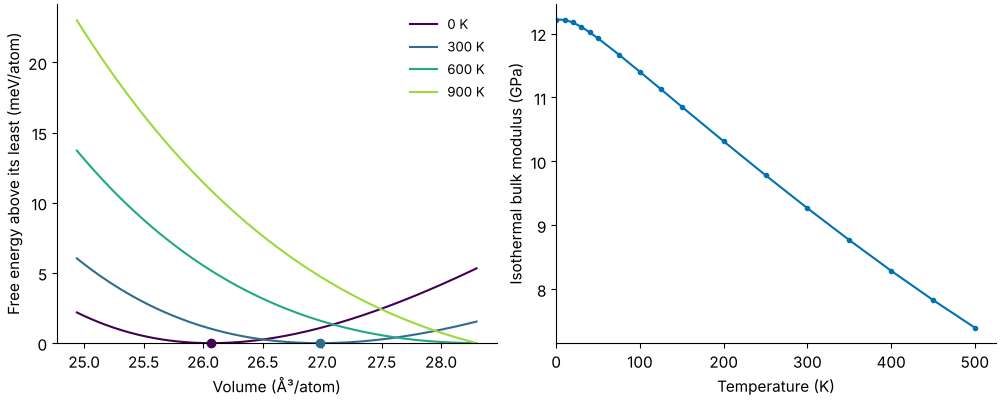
The fitted quasi-harmonic free energy of S13 against volume, each curve measured from its own lowest value, with a dot on each minimum that lies inside the range (left). The bulk modulus is the curvature at the minimum (right).

#### Error bars

The first-order calculation was repeated with a supercell of 693 atoms, a mesh of 6×6×6 and strains of ±1.0%. Its lowest mode is 0.16i THz. At 300 K the two runs give the following.

| Run | α along a (10⁻⁶/K) | along b | along c | α volume | γ = αBV/Cv | Static B (GPa) | Cp (J/(K mol of atoms)) | Entropy (J/(K mol of atoms)) |
| --- | --- | --- | --- | --- | --- | --- | --- | --- |
| Main | 26.90 | 56.28 | 51.12 | 127.49 | 1.09 | 12.55 | 23.83 | 37.48 |
| Repeated | 27.40 | 56.78 | 48.62 | 128.27 | 1.10 | 12.55 | 23.85 | 37.48 |

The fit over volume was repeated without an outer volume.

| Fit | B (GPa) | α volume (10⁻⁶/K) |
| --- | --- | --- |
| All volumes | 9.27 | 149.54 |
| Without the smallest | 9.52 | 145.84 |
| Without the largest | 9.19 | 153.40 |

| Value | Source | Arithmetic | Change |
| --- | --- | --- | --- |
| Volume expansion, first order (10⁻⁶/K) | supercell, mesh and strain | 128.27 − 127.49 | 0.78 |
| Volume expansion, first order (10⁻⁶/K) | the two theories | 149.54 − 127.49 | 22.05 |
| Volume expansion, quasi-harmonic over volume (10⁻⁶/K) | the two theories | 127.49 − 149.54 | −22.05 |
| Volume expansion, quasi-harmonic over volume (10⁻⁶/K) | the fit's range | 153.40 − 149.54 | 3.86 |
| Grüneisen parameter, αBV/Cv | supercell, mesh and strain | 1.10 − 1.09 | 0.01 |
| Grüneisen parameter, αBV/Cv | the two theories | 22.05 × 0.0086, which is BV/Cv in 10⁶ K | 0.19 |
| Cp (J/(K mol of atoms)) | supercell, mesh and strain | 23.85 − 23.83 | 0.02 |
| Cp (J/(K mol of atoms)) | the expansion's bar | 2 × 22.06/127.49 × 1.02, which is Cp − Cv | 0.35 |
| Vibrational entropy (J/(K mol of atoms)) | supercell, mesh and strain | 37.48 − 37.48 | 0.00 |
| Static bulk modulus (GPa) | supercell, mesh and strain | 12.55 − 12.55 | 0.00 |
| Bulk modulus, quasi-harmonic over volume (GPa) | the fit's range | 9.52 − 9.27 | 0.25 |

A value's bar is the root of the sum of the squares of its changes, and at least one in the last place that is printed.

### The polymorph's values

| At 300 K | Value | Error bar | The bar covers |
| --- | --- | --- | --- |
| Volume expansion, first order (10⁻⁶/K) | 127.5 | ±22.1 | supercell, mesh and strain; the two theories |
| Volume expansion, quasi-harmonic over volume (10⁻⁶/K) | 149.5 | ±22.4 | the two theories; the fit's range |
| Grüneisen parameter, αBV/Cv | 1.09 | ±0.19 | supercell, mesh and strain; the two theories |
| Cp (J/(K mol of atoms)) | 23.83 | ±0.35 | supercell, mesh and strain; the expansion's bar |
| Vibrational entropy (J/(K mol of atoms)) | 37.48 | ±0.01 | supercell, mesh and strain |
| Static bulk modulus (GPa) | 12.5 | ±0.1 | supercell, mesh and strain |
| Bulk modulus, quasi-harmonic over volume (GPa) | 9.3 | ±0.2 | the fit's range |
| Cp (J/(g K)) | 0.590 | ±0.009 | supercell, mesh and strain; the expansion's bar |
| Debye temperature of the hot limit, from the mean square frequency (K) | 432 | not calculated | nothing |

The linear expansion of S13 at 300 K, to first order and in 10⁻⁶/K, is:

| Run | Along a | Along b | Along c | Least principal value | Middle | Greatest |
| --- | --- | --- | --- | --- | --- | --- |
| Main | 26.9 | 56.3 | 51.1 | 14.6 | 40.6 | 72.3 |
| Repeated with other settings | 27.4 | 56.8 | 48.6 | 12.8 | 42.7 | 72.8 |

As a test, six supercells were drawn from the harmonic phonons' own distribution of displacements, with zero-point motion. This is the rms force that the harmonic constants miss in them, as a share of the whole, at the first of 100, 300 and 600 K where it passes 40%. The test's supercell is smaller than the phonons', and has harmonic constants of its own. A large share need not shift an element's mean frequency much.

| T (K) | All atoms of S13 | Na | Si | Cl | Cu | Zn | Se |
| --- | --- | --- | --- | --- | --- | --- | --- |
| 300 | 39% | 60% | 24% | 44% | 51% | 33% | 35% |
| 600 | 54% | 70% | 36% | 60% | 67% | 45% | 49% |

No bar covers anharmonicity beyond the quasi-harmonic level or the functional's error. With the force constants interpolated between the supercell's own wave vectors, S13 has imaginary modes down to 0.11i THz, which are left out of any sum that meets them. At q = (1/8, 0, 0) in the conventional cell's reciprocal axes, interpolation gives 0.11i THz, and a supercell that holds that wave vector gives 0.15 THz. So that mode is an artefact of the interpolation. In S13 54% of the rms force at 600 K isn't harmonic, so its values at that temperature and above are rough. For Na in S13 60% of the rms force isn't harmonic at 300 K, so that element's motion is rough from there. No separate long-range electric term is added to the phonons, so the splitting of longitudinal from transverse optical modes is missing at Γ and rough near it. Values above room temperature assume that the phase survives.

## Thermal conductivity of the lattice of polymorph S13

The phonons here are calculated in the learned interatomic potential that was used for the structure search.

Phonons carry heat in two ways. Each mode travels as a particle until it is scattered, which gives κ = Σ c·v·v·τ/V from its heat capacity c, group velocity v and lifetime τ. Where branches lie closer together than their widths, heat also passes between them like a wave. That second part, the coherence, comes from the terms of the Green–Kubo formula that join two different branches at one wave vector, each weighted by a Lorentzian of their difference in frequency with the sum of their widths. It is negligible in simple crystals, but its share grows with temperature, and it can dominate in large or soft cells. Both need the modes' widths, and so the cubic part of the energy.

### Polymorph S13

The structure (33 atoms in the primitive cell) is at rest in the potential, and its harmonic constants come from a supercell of 1551 atoms.

#### How anharmonic it is

Six supercells were drawn at each temperature from the harmonic phonons' own distribution of displacements, with zero-point motion and without modes under 0.3 THz. The measure is the rms of the force that the harmonic constants miss, over the rms of the whole force. The test's supercell is smaller than the phonons', and has harmonic constants of its own. Perturbation theory is taken here to be rough where that passes 0.4.

| T (K) | All atoms | Na | Si | Cl | Cu | Zn | Se |
| --- | --- | --- | --- | --- | --- | --- | --- |
| 100 | 0.198 | 0.329 | 0.167 | 0.216 | 0.212 | 0.211 | 0.170 |
| 300 | 0.387 | 0.601 | 0.242 | 0.438 | 0.514 | 0.325 | 0.349 |
| 600 | 0.543 | 0.696 | 0.358 | 0.598 | 0.669 | 0.454 | 0.488 |

#### Third-order force constants

Each atom of the primitive cell was moved by ±0.03 Å along each axis, together with each atom within 6.68 Å of it, in a supercell of 132 atoms. That took 59,220 supercells. From the force F on a third atom, Φ = −[F(+,+) − F(+,−) − F(−,+) + F(−,−)]/(4h²), where h is the step. The constants were kept for the 41,067 ordered sets of three atoms, the first in the primitive cell, that all lie within that range of one another. They should not depend on the order of the three, and averaging over the orders changed them by 0.46%. They should also sum to zero over any one atom, since moving the whole crystal costs nothing. The cut-off breaks that rule slightly, and restoring it changed them by 0.40%.

#### Widths

A mode decays into two others, or merges with one, at a rate given by the golden rule, and its width is that rate over 2π. The sum runs over a mesh of 150 wave vectors, of which 76 are distinct, with tetrahedra for the conservation of energy. Natural isotopes add a width that doesn't depend on temperature. Widths here are full widths in THz, and a lifetime is τ = 1/(2π × width). These are the optical modes at Γ. The rule fails for a mode that is wider than its frequency, and overstates the isotopes' width in a flat branch. No separate long-range electric term is added to the phonons, so the splitting of longitudinal from transverse optical modes is missing at Γ and rough near it.

| Mode | THz | Width at 100 K | 300 K | 600 K | From isotopes | Lifetime at 300 K (ps) |
| --- | --- | --- | --- | --- | --- | --- |
| 4 | 0.79 | 0.0376 | 0.1220 | 0.2460 | 0.0003 | 1.30 |
| 5 | 0.96 | 0.0260 | 0.0837 | 0.1686 | 0.0004 | 1.89 |
| 6 | 1.06 | 0.0275 | 0.0941 | 0.1911 | 0.0000 | 1.69 |
| 7 | 1.08 | 0.0240 | 0.0780 | 0.1574 | 0.0007 | 2.02 |
| 8 | 1.14 | 0.0206 | 0.0673 | 0.1359 | 0.0005 | 2.35 |
| 9 | 1.20 | 0.0257 | 0.0846 | 0.1708 | 0.0003 | 1.87 |
| 10 | 1.22 | 0.0390 | 0.1261 | 0.2543 | 0.0005 | 1.26 |
| 11 | 1.28 | 0.0329 | 0.1085 | 0.2192 | 0.0010 | 1.45 |
| 12 | 1.34 | 0.0489 | 0.1597 | 0.3225 | 0.0006 | 0.993 |
| 13 | 1.43 | 0.0259 | 0.0841 | 0.1696 | 0.0005 | 1.88 |
| 14 | 1.45 | 0.0273 | 0.0884 | 0.1782 | 0.0006 | 1.79 |
| 15 | 1.50 | 0.0292 | 0.0940 | 0.1894 | 0.0003 | 1.69 |
| 16 | 1.56 | 0.0367 | 0.1198 | 0.2418 | 0.0004 | 1.32 |
| 17 | 1.66 | 0.0545 | 0.1796 | 0.3628 | 0.0006 | 0.884 |
| 18 | 1.71 | 0.0730 | 0.2323 | 0.4675 | 0.0000 | 0.685 |
| 19 | 1.84 | 0.0451 | 0.1436 | 0.2890 | 0.0015 | 1.10 |
| 20 | 1.85 | 0.0495 | 0.1614 | 0.3257 | 0.0018 | 0.975 |
| 21 | 1.88 | 0.0400 | 0.1323 | 0.2674 | 0.0006 | 1.20 |
| 22 | 1.93 | 0.0539 | 0.1736 | 0.3500 | 0.0008 | 0.913 |
| 23 | 2.00 | 0.0661 | 0.2130 | 0.4293 | 0.0016 | 0.742 |
| 24 | 2.10 | 0.0758 | 0.2428 | 0.4893 | 0.0012 | 0.652 |
| 25 | 2.16 | 0.0688 | 0.2228 | 0.4494 | 0.0011 | 0.711 |
| 26 | 2.25 | 0.0621 | 0.2010 | 0.4053 | 0.0008 | 0.789 |
| 27 | 2.26 | 0.0743 | 0.2362 | 0.4753 | 0.0012 | 0.671 |
| 28 | 2.40 | 0.0821 | 0.2608 | 0.5249 | 0.0006 | 0.609 |
| 29 | 2.45 | 0.0944 | 0.3000 | 0.6040 | 0.0010 | 0.529 |
| 30 | 2.52 | 0.0879 | 0.2835 | 0.5716 | 0.0026 | 0.556 |
| 31 | 2.63 | 0.0846 | 0.2703 | 0.5445 | 0.0013 | 0.586 |
| 32 | 2.72 | 0.0578 | 0.1867 | 0.3765 | 0.0012 | 0.847 |
| 33 | 2.87 | 0.0912 | 0.2968 | 0.5993 | 0.0005 | 0.535 |
| 34 | 2.89 | 0.0936 | 0.2993 | 0.6030 | 0.0005 | 0.531 |
| 35 | 2.91 | 0.1058 | 0.3292 | 0.6614 | 0.0030 | 0.479 |
| 36 | 3.02 | 0.0851 | 0.2718 | 0.5476 | 0.0006 | 0.584 |
| 37 | 3.14 | 0.1197 | 0.3783 | 0.7611 | 0.0061 | 0.414 |
| 38 | 3.23 | 0.0955 | 0.3117 | 0.6297 | 0.0050 | 0.503 |
| 39 | 3.36 | 0.1228 | 0.3905 | 0.7866 | 0.0025 | 0.405 |
| 40 | 3.38 | 0.0789 | 0.2511 | 0.5059 | 0.0057 | 0.620 |
| 41 | 3.44 | 0.1430 | 0.4389 | 0.8806 | 0.0011 | 0.362 |
| 42 | 3.56 | 0.0930 | 0.2950 | 0.5940 | 0.0023 | 0.535 |
| 43 | 3.74 | 0.0997 | 0.3023 | 0.6059 | 0.0072 | 0.514 |
| 44 | 3.75 | 0.0656 | 0.2049 | 0.4120 | 0.0000 | 0.777 |
| 45 | 3.85 | 0.0917 | 0.2884 | 0.5805 | 0.0078 | 0.537 |
| 46 | 3.91 | 0.0746 | 0.2346 | 0.4724 | 0.0188 | 0.628 |
| 47 | 4.01 | 0.1689 | 0.5678 | 1.1525 | 0.0096 | 0.276 |
| 48 | 4.08 | 0.1450 | 0.4525 | 0.9103 | 0.0055 | 0.347 |
| 49 | 4.10 | 0.0944 | 0.2913 | 0.5852 | 0.0112 | 0.526 |
| 50 | 4.17 | 0.1225 | 0.3874 | 0.7807 | 0.0077 | 0.403 |
| 51 | 4.27 | 0.1423 | 0.4331 | 0.8689 | 0.0022 | 0.366 |
| 52 | 4.31 | 0.1520 | 0.4659 | 0.9355 | 0.0060 | 0.337 |
| 53 | 4.37 | 0.1392 | 0.4224 | 0.8467 | 0.0008 | 0.376 |
| 54 | 4.48 | 0.1321 | 0.4111 | 0.8264 | 0.0011 | 0.386 |
| 55 | 4.65 | 0.1823 | 0.5375 | 1.0744 | 0.0124 | 0.289 |
| 56 | 4.75 | 0.1833 | 0.5463 | 1.0934 | 0.0071 | 0.288 |
| 57 | 4.87 | 0.2283 | 0.6693 | 1.3369 | 0.0045 | 0.236 |
| 58 | 4.93 | 0.1403 | 0.4103 | 0.8193 | 0.0000 | 0.388 |
| 59 | 5.11 | 0.1601 | 0.4654 | 0.9288 | 0.0040 | 0.339 |
| 60 | 5.21 | 0.0702 | 0.2047 | 0.4087 | 0.0000 | 0.777 |
| 61 | 5.30 | 0.0912 | 0.2661 | 0.5311 | 0.0146 | 0.567 |
| 62 | 5.38 | 0.0693 | 0.2022 | 0.4037 | 0.0135 | 0.738 |
| 63 | 5.46 | 0.1821 | 0.5231 | 1.0429 | 0.0010 | 0.304 |
| 64 | 5.56 | 0.1310 | 0.3820 | 0.7625 | 0.0173 | 0.399 |
| 65 | 5.88 | 0.1772 | 0.5457 | 1.0964 | 0.0190 | 0.282 |
| 66 | 6.01 | 0.0873 | 0.2661 | 0.5365 | 0.0341 | 0.530 |
| 67 | 6.07 | 0.0938 | 0.2821 | 0.5666 | 0.0554 | 0.472 |
| 68 | 6.18 | 0.0710 | 0.1970 | 0.3916 | 0.0974 | 0.541 |
| 69 | 6.19 | 0.0894 | 0.2528 | 0.5051 | 0.0000 | 0.630 |
| 70 | 6.26 | 0.0636 | 0.1828 | 0.3676 | 0.0000 | 0.871 |
| 71 | 6.31 | 0.0700 | 0.1990 | 0.3976 | 0.2297 | 0.371 |
| 72 | 6.38 | 0.1186 | 0.3357 | 0.6710 | 0.0227 | 0.444 |
| 73 | 6.68 | 0.0741 | 0.2084 | 0.4146 | 0.0066 | 0.740 |
| 74 | 6.80 | 0.1281 | 0.3522 | 0.6989 | 0.0000 | 0.452 |
| 75 | 6.92 | 0.1494 | 0.4059 | 0.8038 | 0.0154 | 0.378 |
| 76 | 7.09 | 0.0872 | 0.2414 | 0.4801 | 0.0000 | 0.659 |
| 77 | 7.14 | 0.2198 | 0.5990 | 1.1888 | 0.0282 | 0.254 |
| 78 | 7.30 | 0.2226 | 0.5874 | 1.1592 | 0.0084 | 0.267 |
| 79 | 7.52 | 0.1517 | 0.4107 | 0.8133 | 0.1030 | 0.310 |
| 80 | 8.02 | 0.1681 | 0.4343 | 0.8555 | 0.2689 | 0.226 |
| 81 | 8.11 | 0.0948 | 0.2537 | 0.5017 | 0.0000 | 0.627 |
| 82 | 8.61 | 0.1477 | 0.3657 | 0.7158 | 0.1120 | 0.333 |
| 83 | 8.70 | 0.1151 | 0.2868 | 0.5616 | 0.0637 | 0.454 |
| 84 | 8.87 | 0.0902 | 0.2223 | 0.4349 | 0.3601 | 0.273 |
| 85 | 8.94 | 0.0792 | 0.1958 | 0.3829 | 0.0000 | 0.813 |
| 86 | 9.03 | 0.0583 | 0.1430 | 0.2796 | 0.0834 | 0.703 |
| 87 | 9.50 | 0.1082 | 0.2562 | 0.4983 | 0.6178 | 0.182 |
| 88 | 10.41 | 0.0100 | 0.0641 | 0.1456 | the rule fails | none |
| 89 | 10.57 | 0.0109 | 0.0463 | 0.1013 | the rule fails | none |
| 90 | 10.61 | 0.0269 | 0.1184 | 0.2589 | the rule fails | none |
| 91 | 15.99 | 0.0774 | 0.1576 | 0.2986 | 0.0008 | 1.00 |
| 92 | 16.13 | 0.0176 | 0.0522 | 0.1049 | 0.0000 | 3.05 |
| 93 | 16.28 | 0.0128 | 0.0423 | 0.0862 | 0.0293 | 2.22 |
| 94 | 16.49 | 0.1253 | 0.2276 | 0.4206 | 0.0394 | 0.596 |
| 95 | 16.65 | 0.0229 | 0.0553 | 0.1078 | 0.1509 | 0.772 |
| 96 | 16.80 | 0.0991 | 0.1904 | 0.3559 | 0.2363 | 0.373 |
| 97 | 17.02 | 0.0199 | 0.0506 | 0.0991 | 0.0000 | 3.15 |
| 98 | 17.56 | 0.0548 | 0.1240 | 0.2375 | 0.2300 | 0.450 |
| 99 | 17.71 | 0.0519 | 0.1027 | 0.1922 | 0.6287 | 0.218 |

Over the whole mesh at 300 K, with the branches numbered by frequency and the means weighted by heat capacity:

| Branch | Mean THz | Heat capacity (kJ/(m³ K)) | Mean speed (km/s) | Mean width (THz) | Particle conductivity (mW/(m K)) |
| --- | --- | --- | --- | --- | --- |
| 1 | 0.57 | 15.9 | 0.959 | 0.0559 | 28.5 |
| 2 | 0.67 | 16.1 | 0.848 | 0.0537 | 28.6 |
| 3 | 0.79 | 16.1 | 0.547 | 0.0728 | 19.5 |
| 4 | 0.89 | 16.2 | 0.391 | 0.0758 | 2.5 |
| 5 | 0.96 | 16.2 | 0.326 | 0.0784 | 1.4 |
| 6 | 1.02 | 16.2 | 0.284 | 0.0838 | 1.2 |
| 7 | 1.08 | 16.1 | 0.236 | 0.0814 | 0.7 |
| 8 | 1.14 | 16.1 | 0.269 | 0.0871 | 0.9 |
| 9 | 1.19 | 16.1 | 0.267 | 0.1044 | 0.8 |
| 10 | 1.24 | 16.1 | 0.271 | 0.0968 | 0.9 |
| 11 | 1.30 | 16.1 | 0.282 | 0.0963 | 0.9 |
| 12 | 1.35 | 16.1 | 0.265 | 0.0972 | 0.8 |
| 13 | 1.41 | 16.1 | 0.268 | 0.1014 | 0.7 |
| 14 | 1.47 | 16.1 | 0.279 | 0.1037 | 0.8 |
| 15 | 1.54 | 16.1 | 0.288 | 0.1186 | 0.7 |
| 16 | 1.60 | 16.1 | 0.309 | 0.1273 | 0.8 |
| 17 | 1.67 | 16.1 | 0.239 | 0.1411 | 0.5 |
| 18 | 1.74 | 16.1 | 0.229 | 0.1602 | 0.4 |
| 19 | 1.79 | 16.1 | 0.237 | 0.1664 | 0.4 |
| 20 | 1.84 | 16.1 | 0.204 | 0.1727 | 0.2 |
| 21 | 1.91 | 16.1 | 0.292 | 0.1899 | 0.5 |
| 22 | 1.97 | 16.1 | 0.258 | 0.1854 | 0.4 |
| 23 | 2.02 | 16.0 | 0.259 | 0.1912 | 0.4 |
| 24 | 2.08 | 16.0 | 0.284 | 0.1975 | 0.4 |
| 25 | 2.14 | 16.0 | 0.227 | 0.2141 | 0.3 |
| 26 | 2.22 | 16.0 | 0.221 | 0.2292 | 0.2 |
| 27 | 2.28 | 16.0 | 0.223 | 0.2449 | 0.2 |
| 28 | 2.36 | 16.0 | 0.250 | 0.2761 | 0.2 |
| 29 | 2.45 | 16.0 | 0.283 | 0.2837 | 0.3 |
| 30 | 2.52 | 16.0 | 0.242 | 0.2742 | 0.2 |
| 31 | 2.61 | 16.0 | 0.194 | 0.2676 | 0.1 |
| 32 | 2.74 | 15.9 | 0.200 | 0.2739 | 0.2 |
| 33 | 2.80 | 15.9 | 0.192 | 0.2672 | 0.1 |
| 34 | 2.85 | 15.9 | 0.199 | 0.2998 | 0.1 |
| 35 | 2.92 | 15.9 | 0.189 | 0.3099 | 0.1 |
| 36 | 3.06 | 15.9 | 0.199 | 0.3289 | 0.1 |
| 37 | 3.14 | 15.9 | 0.166 | 0.3356 | 0.1 |
| 38 | 3.21 | 15.8 | 0.202 | 0.3411 | 0.1 |
| 39 | 3.28 | 15.8 | 0.211 | 0.3311 | 0.1 |
| 40 | 3.37 | 15.8 | 0.246 | 0.3190 | 0.2 |
| 41 | 3.47 | 15.8 | 0.189 | 0.3591 | 0.1 |
| 42 | 3.58 | 15.8 | 0.288 | 0.3641 | 0.2 |
| 43 | 3.72 | 15.7 | 0.137 | 0.2499 | 0.1 |
| 44 | 3.78 | 15.7 | 0.114 | 0.2437 | 0.1 |
| 45 | 3.84 | 15.7 | 0.172 | 0.2770 | 0.1 |
| 46 | 3.91 | 15.7 | 0.164 | 0.2681 | 0.1 |
| 47 | 4.01 | 15.6 | 0.173 | 0.4258 | 0.1 |
| 48 | 4.07 | 15.6 | 0.202 | 0.3851 | 0.1 |
| 49 | 4.12 | 15.6 | 0.177 | 0.4038 | 0.1 |
| 50 | 4.17 | 15.6 | 0.193 | 0.4770 | 0.1 |
| 51 | 4.29 | 15.6 | 0.124 | 0.3930 | 0.0 |
| 52 | 4.34 | 15.6 | 0.141 | 0.4269 | 0.0 |
| 53 | 4.43 | 15.5 | 0.162 | 0.4781 | 0.1 |
| 54 | 4.54 | 15.5 | 0.218 | 0.3930 | 0.1 |
| 55 | 4.66 | 15.5 | 0.167 | 0.5196 | 0.1 |
| 56 | 4.74 | 15.4 | 0.258 | 0.5672 | 0.2 |
| 57 | 4.84 | 15.4 | 0.294 | 0.6340 | 0.1 |
| 58 | 5.03 | 15.3 | 0.294 | 0.4756 | 0.2 |
| 59 | 5.14 | 15.3 | 0.208 | 0.3885 | 0.1 |
| 60 | 5.23 | 15.3 | 0.097 | 0.2908 | 0.0 |
| 61 | 5.32 | 15.2 | 0.120 | 0.3207 | 0.0 |
| 62 | 5.41 | 15.2 | 0.153 | 0.3361 | 0.1 |
| 63 | 5.52 | 15.2 | 0.170 | 0.5108 | 0.1 |
| 64 | 5.60 | 15.1 | 0.226 | 0.4600 | 0.1 |
| 65 | 5.90 | 15.0 | 0.130 | 0.5126 | 0.0 |
| 66 | 6.00 | 15.0 | 0.142 | 0.3367 | 0.1 |
| 67 | 6.06 | 15.0 | 0.123 | 0.3705 | 0.0 |
| 68 | 6.17 | 14.9 | 0.081 | 0.2618 | 0.0 |
| 69 | 6.21 | 14.9 | 0.060 | 0.3209 | 0.0 |
| 70 | 6.28 | 14.9 | 0.062 | 0.4193 | 0.0 |
| 71 | 6.30 | 14.9 | 0.061 | 0.3566 | 0.0 |
| 72 | 6.41 | 14.8 | 0.166 | 0.3291 | 0.1 |
| 73 | 6.70 | 14.7 | 0.082 | 0.3192 | 0.0 |
| 74 | 6.85 | 14.7 | 0.108 | 0.4247 | 0.0 |
| 75 | 6.95 | 14.6 | 0.174 | 0.4479 | 0.1 |
| 76 | 7.13 | 14.5 | 0.124 | 0.3641 | 0.0 |
| 77 | 7.21 | 14.5 | 0.188 | 0.6961 | 0.0 |
| 78 | 7.38 | 14.4 | 0.355 | 0.6086 | 0.2 |
| 79 | 7.58 | 14.3 | 0.319 | 0.4806 | 0.3 |
| 80 | 8.01 | 14.1 | 0.161 | 0.6017 | 0.0 |
| 81 | 8.21 | 14.0 | 0.306 | 0.4620 | 0.2 |
| 82 | 8.62 | 13.9 | 0.209 | 0.4701 | 0.1 |
| 83 | 8.74 | 13.8 | 0.195 | 0.4402 | 0.1 |
| 84 | 8.88 | 13.7 | 0.144 | 0.4254 | 0.0 |
| 85 | 9.00 | 13.7 | 0.182 | 0.4812 | 0.1 |
| 86 | 9.09 | 13.6 | 0.201 | 0.4205 | 0.1 |
| 87 | 9.53 | 13.4 | 0.198 | 0.8070 | 0.1 |
| 88 | 10.41 | 12.9 | 0.030 | the rule fails | 0.0 |
| 89 | 10.58 | 12.8 | 0.027 | the rule fails | 0.0 |
| 90 | 10.61 | 12.8 | 0.026 | the rule fails | 0.0 |
| 91 | 16.04 | 9.6 | 0.177 | 0.5043 | 0.0 |
| 92 | 16.22 | 9.5 | 0.268 | 0.2884 | 0.3 |
| 93 | 16.38 | 9.4 | 0.219 | 0.3444 | 0.1 |
| 94 | 16.55 | 9.3 | 0.267 | 0.2871 | 0.2 |
| 95 | 16.71 | 9.2 | 0.409 | 0.3023 | 0.5 |
| 96 | 16.83 | 9.1 | 0.399 | 0.3286 | 0.7 |
| 97 | 17.16 | 8.9 | 0.408 | 0.2815 | 0.4 |
| 98 | 17.60 | 8.7 | 0.305 | 0.3053 | 0.2 |
| 99 | 17.74 | 8.6 | 0.260 | 0.4211 | 0.2 |

The heat capacity comes to 1.47 MJ/(m³ K), and the last column to 0.102 W/(m K). The mean mode moves at 0.23 km/s and has a width of 0.37 THz, against a mean spacing between branches of 17.87/99 = 0.18 THz. Weighted by the particle conductivity, the median speed is 1.49 km/s, the median lifetime 4.1 ps and the median mean free path 7.5 nm.

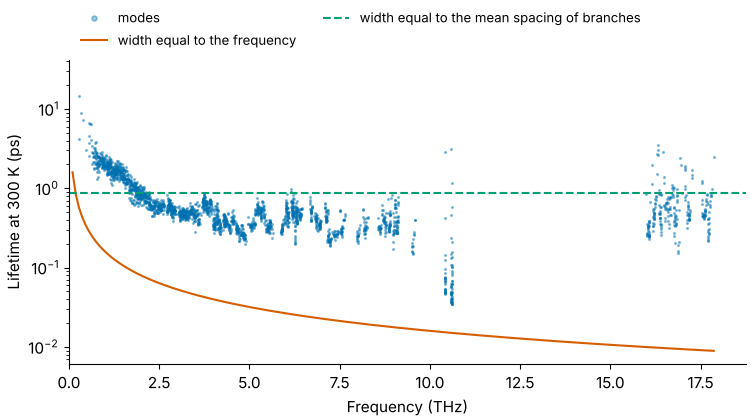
The lifetimes at 300 K of 2,500 modes of S13, picked at random from the mesh's distinct wave vectors. Modes below the dashed line overlap their neighbours, as do some above it where branches crowd. Below the solid line a mode would hardly oscillate, and none of those drawn lies there. The short lifetimes in flat branches from 10.4 THz up are probably artefacts of the rule for isotopes, which fails there.

#### The conductivity

Conductivities are in W/(m K). x, y and z are the Cartesian axes in which the conventional cell's unit vectors are a = (1.000, 0.000, 0.000), b = (0.430, 0.903, 0.000), c = (0.110, 0.371, 0.922).

| T (K) | xx | yy | zz | yz | xz | xy | Mean as particles | Mean between branches | Mean in total | Width ÷ frequency, capped at 100%, mean by heat capacity |
| --- | --- | --- | --- | --- | --- | --- | --- | --- | --- | --- |
| 50 | 0.730 | 0.764 | 0.804 | 0.001 | −0.039 | 0.083 | 0.698 | 0.068 | 0.766 | 1.2% |
| 100 | 0.415 | 0.447 | 0.473 | 0.003 | −0.015 | 0.047 | 0.310 | 0.135 | 0.445 | 2.7% |
| 150 | 0.346 | 0.378 | 0.400 | 0.002 | −0.010 | 0.037 | 0.202 | 0.173 | 0.375 | 3.9% |
| 200 | 0.320 | 0.352 | 0.373 | 0.001 | −0.007 | 0.032 | 0.151 | 0.197 | 0.348 | 5.0% |
| 300 | 0.301 | 0.333 | 0.352 | 0.000 | −0.005 | 0.027 | 0.102 | 0.227 | 0.329 | 7.3% |
| 400 | 0.296 | 0.328 | 0.347 | 0.000 | −0.005 | 0.023 | 0.077 | 0.246 | 0.324 | 9.6% |
| 500 | 0.296 | 0.327 | 0.345 | −0.001 | −0.004 | 0.021 | 0.063 | 0.260 | 0.323 | 11.9% |
| 600 | 0.298 | 0.328 | 0.346 | −0.002 | −0.004 | 0.020 | 0.053 | 0.271 | 0.324 | 14.2% |
| 750 | 0.303 | 0.331 | 0.349 | −0.003 | −0.004 | 0.018 | 0.042 | 0.285 | 0.328 | 17.6% |
| 900 | 0.308 | 0.335 | 0.353 | −0.003 | −0.003 | 0.017 | 0.036 | 0.296 | 0.332 | 21.1% |

At 300 K the principal values are 0.286, 0.347 and 0.354, and the terms between branches give 69% of the mean. From 300 to 600 K the mean goes as T to the power −0.02, where particles with a classical heat capacity would give −1. The value at 50 K hangs on few modes, and is the least sure.

With the heat capacity C, the mean conductivity gives the diffusivity κ/C, which sets how fast a change of temperature spreads, and the effusivity √(κC), which sets how much heat a surface takes up.

| T (K) | κ (W/(m K)) | C (MJ/(m³ K)) | Diffusivity (mm²/s) | Effusivity (W √s/(m² K)) |
| --- | --- | --- | --- | --- |
| 100 | 0.445 | 1.02 | 0.435 | 670 |
| 300 | 0.329 | 1.47 | 0.224 | 690 |
| 600 | 0.324 | 1.56 | 0.207 | 710 |

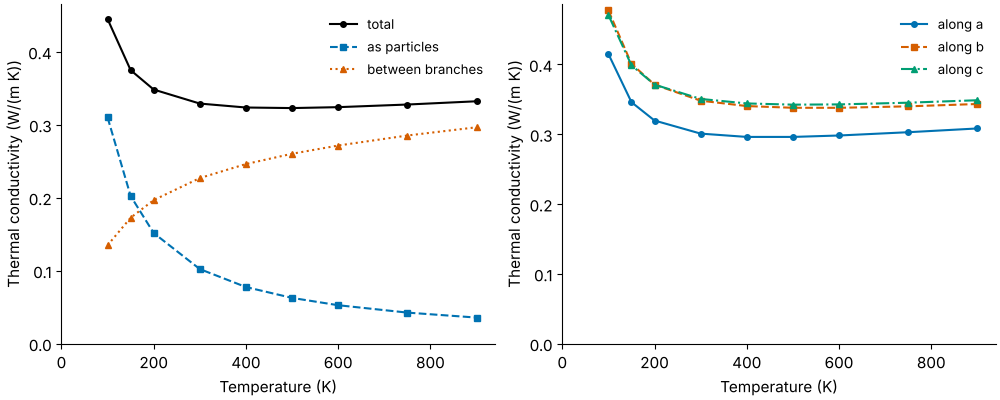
The lattice's thermal conductivity of S13, from the first run (on a mesh, with Lorentzian lines), as the mean over directions with its two parts (left), and in total along the conventional cell's axes (right).

#### Which phonons carry it

| Frequency (THz) | Particle conductivity at 300 K (mW/(m K)) |
| --- | --- |
| 0.00 to 0.89 | 77.8 |
| 0.89 to 1.79 | 12.9 |
| 1.79 to 2.68 | 3.7 |
| 2.68 to 3.57 | 1.4 |
| 3.57 to 4.47 | 1.0 |
| 4.47 to 5.36 | 0.9 |
| 5.36 to 6.25 | 0.4 |
| 6.25 to 7.15 | 0.2 |
| 7.15 to 8.04 | 0.5 |
| 8.04 to 8.93 | 0.4 |
| 8.93 to 9.83 | 0.3 |
| 9.83 to 10.72 | 0.0 |
| 10.72 to 11.61 | 0.0 |
| 11.61 to 12.51 | 0.0 |
| 12.51 to 13.40 | 0.0 |
| 13.40 to 14.29 | 0.0 |
| 14.29 to 15.19 | 0.0 |
| 15.19 to 16.08 | 0.0 |
| 16.08 to 16.97 | 1.7 |
| 16.97 to 17.87 | 0.9 |

| Mean free path up to (nm) | Share of the particle conductivity |
| --- | --- |
| 0.060 | 0.6% |
| 0.12 | 2.9% |
| 0.24 | 7.1% |
| 0.48 | 13.1% |
| 0.96 | 21.4% |
| 1.9 | 27.7% |
| 3.9 | 35.8% |
| 7.7 | 50.8% |
| 15 | 79.9% |

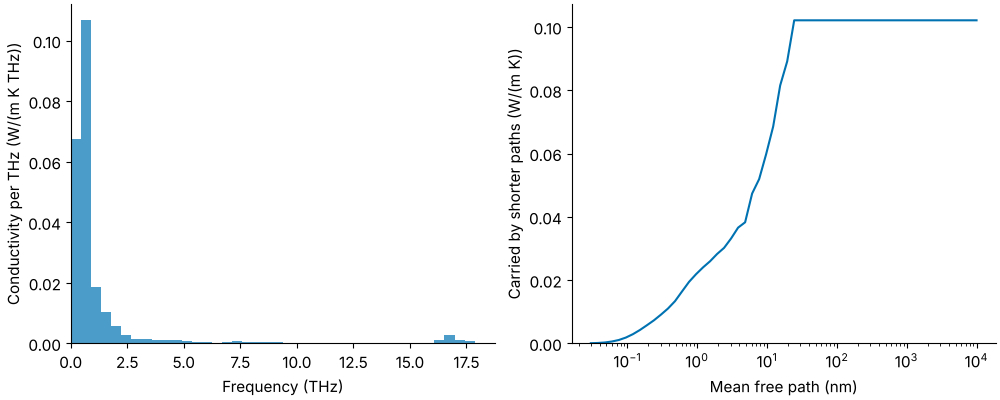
Which phonons of S13 carry the particle part of the conductivity at 300 K, by frequency (left) and accumulated over mean free path (right). Half of it comes from under 0.6 THz, and half from paths shorter than 7.5 nm.

Walls a distance L apart add a rate of about v/L to each mode. This is the mean conductivity with them, taking the terms between branches as unchanged, beside that of an isotopically pure crystal.

| T (K) | Large crystal | L = 10 nm | L = 30 nm | L = 100 nm | L = 1,000 nm | No isotopes |
| --- | --- | --- | --- | --- | --- | --- |
| 100 | 0.445 | 0.257 | 0.318 | 0.382 | 0.436 | 0.448 |
| 300 | 0.329 | 0.290 | 0.309 | 0.321 | 0.328 | 0.336 |
| 600 | 0.324 | 0.311 | 0.318 | 0.322 | 0.324 | 0.328 |

#### Convergence

At 300 K, as means over directions in W/(m K):

| Run | Wave vectors | Range of the constants (Å) | As particles | Between branches | Total |
| --- | --- | --- | --- | --- | --- |
| Main | 150 | 6.68 | 0.102 | 0.227 | 0.329 |
| Coarser mesh | 64 | 6.68 | 0.086 | 0.228 | 0.314 |
| Coarser mesh and shorter range | 64 | 5.48 | 0.083 | 0.229 | 0.312 |

The runs' differences give an error bar on the mean at 300 K. Where the finer mesh gives more, what a mesh misses is taken to go as its spacing.

| Source | Arithmetic | Change (W/(m K)) |
| --- | --- | --- |
| Mesh, carried on to an endless one | (0.329 − 0.314)/(∛(150/64) − 1) | 0.046 |
| Range of the constants | 0.312 − 0.314 | −0.002 |

The root of the sum of their squares is 0.046 W/(m K).

A finite mesh misses the longest sound waves, and relaxation times treat collisions that keep the crystal momentum as if they resisted the flow. Both tend to make the value too low, and leaving out four-phonon scattering and defects makes it too high.

### The polymorph's values

At 300 K the mean is 0.33 ± 0.05 W/(m K). That bar is the mean's alone, and covers the mesh and the range of the third-order constants, but those constants weren't tested against DFT for S13. It doesn't cover the harmonic supercell's size, four-phonon scattering, the shift of frequencies with temperature or defects, which may matter more.

At 300 K S13 conducts 0.301, 0.348 and 0.351 W/(m K) along its conventional axes a, b and c. Half of its particle part comes from mean free paths under 7.5 nm, and grains of 30 nm would bring the mean down to 0.309 W/(m K).

With the force constants interpolated between the supercell's own wave vectors, S13 has imaginary modes down to 0.11i THz, which are left out of any sum that meets them. At q = (1/8, 0, 0) in the conventional cell's reciprocal axes, interpolation gives 0.11i THz, and a supercell that holds that wave vector gives 0.15 THz. So that mode is an artefact of the interpolation. In S13 54% of the rms force at 600 K isn't harmonic, so its values at that temperature and above are rough. For Na in S13 60% of the rms force isn't harmonic at 300 K, so that element's motion is rough from there. No separate long-range electric term is added to the phonons, so the splitting of longitudinal from transverse optical modes is missing at Γ and rough near it. The values are for a perfect crystal, and assume that the phase survives at each temperature.

The terms between branches here have Lorentzian lines, which overstate the pairs of modes that lie far apart in frequency. A rough test took the modes as damped oscillators instead, with 16 wave vectors, a small supercell and the widths found before. At 300 K it lowers the mean conductivity of S13 by 9%, or 10% in the worst direction. So the values with Lorentzians are probably too high by about that much, which their bars don't cover.

Further known sources of error: the Lorentzian lines, which overstate the terms between branches.

## Powder patterns and thermal motion of polymorph S13

DFT here is VASP in r²SCAN+rVV10.

The phonons here are calculated in the learned interatomic potential that was used for the structure search.

A powder pattern is how a laboratory would recognise the phase. The lines' places follow from the cell by Bragg's law, λ = 2d sin θ, and their strengths from the structure factor F = Σ f·exp(−2π² g·U·g)·exp(2πi g·r), summed over the atoms. Here g is the reciprocal vector of length 1/d, r an atom's place, U its tensor of mean square displacements, and f its scattering strength. For X-rays f starts at the atomic number and falls with sin θ/λ, and for neutrons it's a fixed length, which doesn't grow with the atomic number. Both come from standard tables for neutral, natural atoms. The wavelength is set to λ = 1.5406 Å (copper Kα₁) throughout.

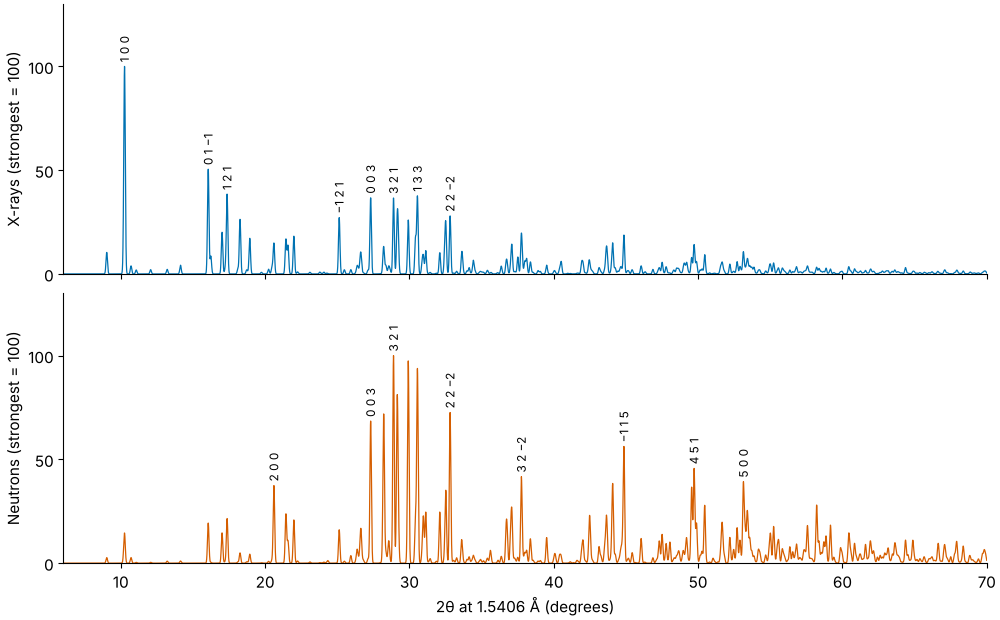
The calculated powder pattern of S13, for X-rays (top) and neutrons (bottom). Lines are given a full width of 0.12°, and some strong peaks are labelled, in the conventional cell of S13, by the reflection that adds the most at their top.

### Polymorph S13

DFT's static cell, in P1, has a = 9.444, b = 10.176 and c = 10.505 Å, with α = 67.5°, β = 83.9° and γ = 64.6°. The thermal strain comes from the learned potential's phonons in twelve strained cells. To first order it is the elastic compliance times Σ E·γ/V, where E is a mode's energy with its zero-point part, γ its Grüneisen tensor and V the volume. At 300 K that gives 0.87%, 1.74% and 1.60% along a, b and c. The cell then has a = 9.525, b = 10.353 and c = 10.673 Å, with α = 66.8°, β = 83.7° and γ = 65.0°, which is 4.1% larger in volume. The fractional coordinates are left as DFT's.

#### Thermal motion

An atom of mass m has U = Σ E·e·e*/(m·ω²), averaged over the mesh's wave vectors and summed over the branches, where E is a mode's energy with its zero-point part and e the atom's part of its eigenvector. These come from the learned potential's harmonic phonons, on a mesh of 8×8×8. A finite mesh misses a little of the longest waves' motion. At 300 K the distinct sites have the following, in Å², with B = 8π²U for the mean.

| Element and Wyckoff letter | x | y | z | Least U | Middle | Greatest | Mean U | B |
| --- | --- | --- | --- | --- | --- | --- | --- | --- |
| Na a | 0.8744 | 0.3344 | 0.3035 | 0.0324 | 0.0439 | 0.0611 | 0.0458 | 3.62 |
| Na a | 0.8841 | 0.0014 | 0.9771 | 0.0384 | 0.0401 | 0.0444 | 0.0410 | 3.24 |
| Na a | 0.1841 | 0.1668 | 0.0062 | 0.0269 | 0.0559 | 0.0823 | 0.0550 | 4.34 |
| Na a | 0.8577 | 0.6675 | 0.6352 | 0.0327 | 0.0413 | 0.0662 | 0.0467 | 3.69 |
| Na a | 0.1365 | 0.8748 | 0.6830 | 0.0245 | 0.0468 | 0.0908 | 0.0540 | 4.27 |
| Si a | 0.5245 | 0.4865 | 0.8153 | 0.0224 | 0.0295 | 0.0395 | 0.0304 | 2.40 |
| Si a | 0.5238 | 0.1730 | 0.4760 | 0.0220 | 0.0287 | 0.0392 | 0.0300 | 2.37 |
| Si a | 0.5363 | 0.8073 | 0.1596 | 0.0210 | 0.0274 | 0.0348 | 0.0277 | 2.19 |
| Cl a | 0.0529 | 0.7901 | 0.4939 | 0.0193 | 0.0391 | 0.0745 | 0.0443 | 3.50 |
| Cl a | 0.7502 | 0.8045 | 0.1876 | 0.0209 | 0.0427 | 0.0761 | 0.0466 | 3.68 |
| Cl a | 0.4828 | 0.5843 | 0.6061 | 0.0335 | 0.0519 | 0.0889 | 0.0581 | 4.59 |
| Cl a | 0.5441 | 0.9485 | 0.5893 | 0.0287 | 0.0410 | 0.0847 | 0.0515 | 4.06 |
| Cl a | 0.8816 | 0.4763 | 0.4985 | 0.0245 | 0.0395 | 0.0553 | 0.0398 | 3.14 |
| Cl a | 0.1261 | 0.4375 | 0.8015 | 0.0257 | 0.0303 | 0.0434 | 0.0331 | 2.62 |
| Cl a | 0.1011 | 0.4184 | 0.1528 | 0.0198 | 0.0366 | 0.0593 | 0.0386 | 3.04 |
| Cl a | 0.7388 | 0.4780 | 0.8555 | 0.0222 | 0.0422 | 0.0893 | 0.0512 | 4.05 |
| Cl a | 0.5447 | 0.1991 | 0.2738 | 0.0285 | 0.0636 | 0.0664 | 0.0528 | 4.17 |
| Cl a | 0.5724 | 0.5760 | 0.2199 | 0.0271 | 0.0392 | 0.0808 | 0.0490 | 3.87 |
| Cl a | 0.9350 | 0.1321 | 0.1540 | 0.0238 | 0.0329 | 0.0401 | 0.0323 | 2.55 |
| Cl a | 0.1321 | 0.1121 | 0.4633 | 0.0246 | 0.0264 | 0.0416 | 0.0309 | 2.44 |
| Cl a | 0.0918 | 0.0993 | 0.8016 | 0.0217 | 0.0343 | 0.0533 | 0.0364 | 2.88 |
| Cl a | 0.7205 | 0.1804 | 0.5364 | 0.0232 | 0.0540 | 0.0810 | 0.0527 | 4.16 |
| Cl a | 0.4850 | 0.9065 | 0.9497 | 0.0292 | 0.0563 | 0.0646 | 0.0501 | 3.95 |
| Cl a | 0.5629 | 0.2532 | 0.8776 | 0.0308 | 0.0489 | 0.1083 | 0.0627 | 4.95 |
| Cl a | 0.9072 | 0.8027 | 0.8417 | 0.0268 | 0.0374 | 0.0421 | 0.0354 | 2.80 |
| Cl a | 0.1349 | 0.7489 | 0.1611 | 0.0250 | 0.0298 | 0.0390 | 0.0313 | 2.47 |
| Cu a | 0.1904 | 0.4928 | 0.2958 | 0.0302 | 0.0464 | 0.0524 | 0.0430 | 3.40 |
| Zn a | 0.1342 | 0.8918 | 0.2862 | 0.0204 | 0.0274 | 0.0305 | 0.0261 | 2.06 |
| Zn a | 0.1264 | 0.5702 | 0.9317 | 0.0218 | 0.0289 | 0.0303 | 0.0270 | 2.13 |
| Zn a | 0.1125 | 0.2637 | 0.5833 | 0.0231 | 0.0265 | 0.0307 | 0.0268 | 2.11 |
| Se a | 0.3672 | 0.9375 | 0.2755 | 0.0236 | 0.0297 | 0.0486 | 0.0340 | 2.68 |
| Se a | 0.3536 | 0.6201 | 0.9281 | 0.0240 | 0.0313 | 0.0607 | 0.0387 | 3.05 |
| Se a | 0.3147 | 0.3627 | 0.5163 | 0.0241 | 0.0274 | 0.0349 | 0.0288 | 2.28 |

| T (K) | Mean U of Na | Mean U of Si | Mean U of Cl | Mean U of Cu | Mean U of Zn | Mean U of Se |
| --- | --- | --- | --- | --- | --- | --- |
| 0 | 0.0073 | 0.0033 | 0.0052 | 0.0042 | 0.0029 | 0.0030 |
| 100 | 0.0176 | 0.0106 | 0.0157 | 0.0149 | 0.0094 | 0.0117 |
| 200 | 0.0328 | 0.0199 | 0.0298 | 0.0289 | 0.0179 | 0.0227 |
| 300 | 0.0485 | 0.0294 | 0.0443 | 0.0430 | 0.0266 | 0.0338 |
| 400 | 0.0643 | 0.0389 | 0.0588 | 0.0572 | 0.0354 | 0.0450 |
| 600 | 0.0962 | 0.0581 | 0.0880 | 0.0857 | 0.0529 | 0.0674 |
| 900 | 0.1440 | 0.0870 | 0.1318 | 0.1285 | 0.0793 | 0.1010 |

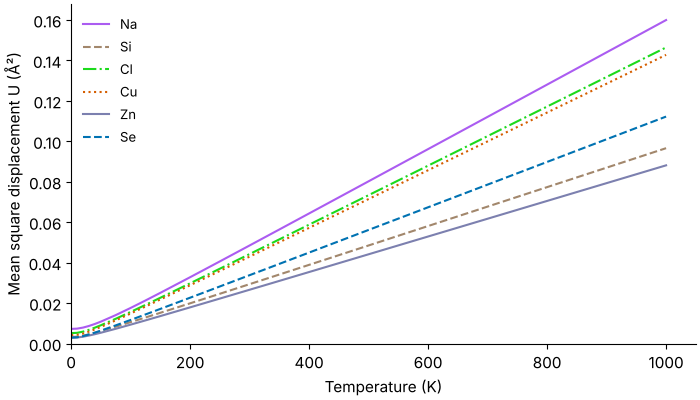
The harmonic mean square displacement along one direction in S13, averaged over directions and over each element's atoms. What remains at 0 K is zero-point motion.

#### The strongest X-ray line, worked through

For 1 0 0, d = 8.6118 Å, so 2θ = 10.26° and sin θ/λ = 0.0581 per Å. Each element's sum is over its atoms in the calculated cell of 33, and holds their phases and thermal factors.

| Element | f (electrons) | Sum, real part | Imaginary part |
| --- | --- | --- | --- |
| Na | 10.45 | 3.090 | −0.495 |
| Si | 13.26 | −2.934 | −0.525 |
| Cl | 16.35 | 1.122 | −2.111 |
| Cu | 28.28 | 0.362 | 0.920 |
| Zn | 29.22 | 2.111 | 2.094 |
| Se | 33.05 | −1.660 | 2.436 |

Adding f times each sum gives |F| = 124.4 electrons. The line's strength is |F|² times the number of equivalent reflections, 2, times the Lorentz and polarisation factor (1 + cos²2θ)/(sin²θ·cos θ) = 247.0. Neutrons have the same form without the factor 1 + cos²2θ.

#### Lines

From 2θ = 3.1° to 70°, 340 distinct reflections reach 1% of the strongest for X-rays or for neutrons. These are the 150 strongest. Reflections that overlap are listed apart.

| h k l | d (Å) | 2θ (°) | Equivalents | X-ray F (electrons) | X-ray strength (strongest = 100) | Neutron F (fm) | Neutron strength (strongest = 100) |
| --- | --- | --- | --- | --- | --- | --- | --- |
| 0 0 1 | 9.7880 | 9.03 | 2 | 36.2 | 10.9 | 7.2 | 2.7 |
| 0 1 0 | 8.6565 | 10.21 | 2 | 37.0 | 8.9 | 7.7 | 2.4 |
| 1 0 0 | 8.6118 | 10.26 | 2 | 124.4 | 100.0 | 18.2 | 13.1 |
| 0 1 1 | 8.2530 | 10.71 | 2 | 26.3 | 4.1 | 8.6 | 2.7 |
| 1 0 1 | 6.2591 | 14.14 | 2 | 36.2 | 4.4 | 7.0 | 1.0 |
| 0 1 −1 | 5.5145 | 16.06 | 2 | 142.9 | 53.1 | 34.4 | 19.3 |
| 1 1 −1 | 5.4540 | 16.24 | 2 | 59.5 | 9.0 | 5.2 | 0.4 |
| 0 1 2 | 5.2062 | 17.02 | 2 | 95.7 | 21.2 | 31.7 | 14.6 |
| 1 2 1 | 5.1022 | 17.37 | 2 | 134.4 | 40.1 | 39.1 | 21.4 |
| 1 1 2 | 4.8540 | 18.26 | 2 | 117.7 | 27.7 | 19.7 | 4.9 |
| 0 2 1 | 4.6821 | 18.94 | 2 | 98.7 | 18.1 | 19.1 | 4.3 |
| 2 0 0 | 4.3059 | 20.61 | 2 | 99.5 | 15.4 | 61.0 | 37.3 |
| −1 1 2 | 4.1411 | 21.44 | 2 | 98.7 | 14.0 | 49.4 | 22.6 |
| 1 −1 1 | 4.1129 | 21.59 | 2 | 98.6 | 13.8 | 33.0 | 10.0 |
| 2 1 −1 | 4.0383 | 21.99 | 2 | 116.6 | 18.5 | 47.7 | 20.1 |
| −1 2 1 | 3.5403 | 25.13 | 2 | 166.0 | 28.4 | 48.3 | 15.9 |
| 1 3 1 | 3.4321 | 25.94 | 2 | 47.5 | 2.2 | 23.8 | 3.6 |
| −2 1 1 | 3.3768 | 26.37 | 2 | 60.1 | 3.4 | 30.8 | 5.9 |
| 1 −2 0 | 3.3491 | 26.59 | 2 | 62.3 | 3.6 | 23.9 | 3.5 |
| 2 0 −2 | 3.3470 | 26.61 | 2 | 62.6 | 3.6 | 31.0 | 5.9 |
| 2 −1 0 | 3.3413 | 26.66 | 2 | 78.8 | 5.7 | 39.8 | 9.7 |
| 0 0 3 | 3.2627 | 27.31 | 2 | 211.6 | 38.7 | 108.4 | 68.4 |
| −1 1 3 | 3.1655 | 28.17 | 2 | 60.4 | 2.9 | 36.6 | 7.4 |
| 1 3 0 | 3.1599 | 28.22 | 2 | 121.6 | 11.9 | 110.8 | 67.1 |
| 1 0 −3 | 3.1218 | 28.57 | 2 | 66.5 | 3.5 | 43.2 | 10.0 |
| 3 2 1 | 3.0873 | 28.90 | 2 | 224.3 | 38.5 | 138.3 | 100.0 |
| −2 1 2 | 3.0614 | 29.15 | 2 | 171.5 | 22.1 | 116.2 | 69.5 |
| 2 3 0 | 3.0547 | 29.21 | 2 | 152.3 | 17.4 | 66.5 | 22.6 |
| 1 0 3 | 2.9849 | 29.91 | 2 | 94.6 | 6.4 | 83.7 | 34.3 |
| 2 −1 1 | 2.9838 | 29.92 | 2 | 172.1 | 21.1 | 114.0 | 63.6 |
| 3 1 −1 | 2.9362 | 30.42 | 2 | 161.3 | 17.9 | 67.1 | 21.4 |
| 1 3 3 | 2.9236 | 30.55 | 2 | 239.8 | 39.1 | 140.7 | 93.2 |
| 1 2 −2 | 2.8925 | 30.89 | 2 | 73.4 | 3.6 | 26.4 | 3.2 |
| 0 3 0 | 2.8855 | 30.97 | 2 | 109.3 | 7.9 | 68.0 | 21.2 |
| 3 0 0 | 2.8706 | 31.13 | 2 | 130.7 | 11.1 | 72.3 | 23.8 |
| 2 3 3 | 2.7861 | 32.10 | 2 | 132.3 | 10.7 | 75.3 | 24.3 |
| 0 2 −2 | 2.7573 | 32.45 | 2 | 132.9 | 10.5 | 32.7 | 4.5 |
| 0 3 3 | 2.7510 | 32.52 | 2 | 191.1 | 21.7 | 88.0 | 32.4 |
| 3 1 2 | 2.7273 | 32.81 | 2 | 129.7 | 9.8 | 51.9 | 11.1 |
| 2 2 −2 | 2.7270 | 32.82 | 2 | 160.2 | 15.0 | 116.6 | 56.0 |
| 0 1 −3 | 2.7258 | 32.83 | 2 | 92.0 | 4.9 | 37.5 | 5.8 |
| −2 2 1 | 2.6639 | 33.62 | 2 | 95.2 | 5.0 | 53.0 | 11.1 |
| 3 3 0 | 2.6617 | 33.64 | 2 | 108.5 | 6.5 | 3.5 | 0.0 |
| 1 2 4 | 2.6244 | 34.14 | 2 | 77.5 | 3.2 | 28.2 | 3.1 |
| 0 2 4 | 2.6031 | 34.42 | 2 | 114.2 | 6.8 | 31.1 | 3.6 |
| 2 0 3 | 2.5198 | 35.60 | 2 | 21.7 | 0.2 | 38.3 | 5.2 |
| 1 −1 3 | 2.4691 | 36.36 | 2 | 90.4 | 3.8 | 29.0 | 2.9 |
| 1 −3 0 | 2.4469 | 36.70 | 2 | 89.5 | 3.7 | 63.6 | 13.6 |
| 3 3 3 | 2.4425 | 36.77 | 2 | 99.4 | 4.5 | 60.8 | 12.3 |
| 2 2 4 | 2.4270 | 37.01 | 2 | 88.6 | 3.5 | 62.7 | 13.0 |
| 1 −2 2 | 2.4217 | 37.09 | 2 | 178.2 | 14.2 | 83.6 | 22.9 |
| −1 3 3 | 2.3957 | 37.51 | 2 | 129.8 | 7.3 | 22.7 | 1.7 |
| 3 2 −2 | 2.3810 | 37.75 | 2 | 206.4 | 18.3 | 111.4 | 39.5 |
| −1 2 4 | 2.3774 | 37.81 | 2 | 103.4 | 4.6 | 36.2 | 4.2 |
| 4 2 1 | 2.3662 | 38.00 | 2 | 113.2 | 5.4 | 35.6 | 4.0 |
| 3 4 2 | 2.3590 | 38.12 | 2 | 131.2 | 7.2 | 42.6 | 5.7 |
| −3 1 2 | 2.3437 | 38.38 | 2 | 108.0 | 4.8 | 57.0 | 10.0 |
| 3 −1 1 | 2.2793 | 39.50 | 2 | 103.5 | 4.2 | 63.8 | 12.0 |
| 3 0 −3 | 2.2313 | 40.39 | 2 | 63.7 | 1.5 | 33.2 | 3.1 |
| 4 3 0 | 2.2244 | 40.52 | 2 | 107.5 | 4.2 | 9.2 | 0.2 |
| 4 0 0 | 2.1530 | 41.93 | 2 | 124.5 | 5.3 | 44.0 | 5.1 |
| 0 1 −4 | 2.1479 | 42.03 | 2 | 104.4 | 3.7 | 56.1 | 8.3 |
| 4 1 2 | 2.1277 | 42.45 | 2 | 117.0 | 4.5 | 56.2 | 8.2 |
| 3 2 4 | 2.1257 | 42.49 | 2 | 75.6 | 1.9 | 77.7 | 15.6 |
| 1 4 −1 | 2.0958 | 43.13 | 2 | 76.2 | 1.9 | 47.0 | 5.5 |
| 4 1 −2 | 2.0778 | 43.52 | 2 | 73.5 | 1.7 | 48.3 | 5.8 |
| 4 4 2 | 2.0729 | 43.63 | 2 | 166.9 | 8.7 | 76.6 | 14.4 |
| −2 2 4 | 2.0705 | 43.68 | 2 | 60.6 | 1.1 | 49.0 | 5.9 |
| 4 3 3 | 2.0700 | 43.69 | 2 | 142.6 | 6.3 | 43.7 | 4.7 |
| 2 −2 2 | 2.0564 | 44.00 | 2 | 89.7 | 2.5 | 40.4 | 4.0 |
| −1 4 2 | 2.0528 | 44.08 | 2 | 222.6 | 15.0 | 122.0 | 35.9 |
| 1 1 5 | 2.0449 | 44.26 | 2 | 92.6 | 2.6 | 40.7 | 4.0 |
| −2 3 3 | 2.0273 | 44.66 | 2 | 63.4 | 1.2 | 36.5 | 3.1 |
| 2 5 1 | 2.0234 | 44.75 | 2 | 16.6 | 0.1 | 44.1 | 4.6 |
| 4 2 −2 | 2.0192 | 44.85 | 2 | 154.6 | 7.0 | 80.2 | 15.1 |
| −1 1 5 | 2.0187 | 44.86 | 2 | 208.2 | 12.7 | 130.4 | 39.9 |
| 3 5 1 | 1.9705 | 46.02 | 2 | 55.8 | 0.9 | 37.2 | 3.1 |
| 1 5 1 | 1.9691 | 46.06 | 2 | 111.1 | 3.4 | 64.5 | 9.3 |
| 1 3 −3 | 1.9203 | 47.30 | 2 | 78.8 | 1.6 | 58.7 | 7.4 |
| 1 −4 0 | 1.9189 | 47.34 | 2 | 76.7 | 1.5 | 40.8 | 3.6 |
| 2 3 −3 | 1.9125 | 47.50 | 2 | 137.0 | 4.8 | 77.5 | 12.8 |
| 2 1 5 | 1.9018 | 47.79 | 2 | 115.9 | 3.4 | 65.7 | 9.1 |
| 5 2 1 | 1.8923 | 48.04 | 2 | 38.8 | 0.4 | 67.0 | 9.4 |
| 3 3 5 | 1.8581 | 48.98 | 2 | 81.6 | 1.6 | 40.9 | 3.4 |
| 4 0 −3 | 1.8556 | 49.05 | 2 | 117.9 | 3.3 | 13.0 | 0.3 |
| 3 5 4 | 1.8505 | 49.20 | 2 | 128.1 | 3.9 | 69.7 | 9.7 |
| 0 3 −3 | 1.8382 | 49.55 | 2 | 188.2 | 8.3 | 135.5 | 36.3 |
| 4 5 1 | 1.8324 | 49.72 | 2 | 243.9 | 13.8 | 147.1 | 42.6 |
| 0 5 1 | 1.8302 | 49.78 | 2 | 89.0 | 1.8 | 51.9 | 5.3 |
| 4 2 4 | 1.8263 | 49.90 | 2 | 140.4 | 4.5 | 88.1 | 15.2 |
| 3 3 −3 | 1.8180 | 50.14 | 2 | 91.8 | 1.9 | 41.9 | 3.4 |
| 2 −1 4 | 1.8083 | 50.43 | 2 | 66.2 | 1.0 | 53.0 | 5.4 |
| 5 1 −1 | 1.8071 | 50.46 | 2 | 195.6 | 8.5 | 106.9 | 21.9 |
| 0 2 6 | 1.7680 | 51.66 | 2 | 102.4 | 2.2 | 54.0 | 5.4 |
| 1 −4 1 | 1.7677 | 51.67 | 2 | 99.1 | 2.1 | 69.2 | 8.8 |
| 5 3 3 | 1.7511 | 52.19 | 2 | 149.2 | 4.6 | 79.9 | 11.6 |
| 3 −2 2 | 1.7424 | 52.47 | 2 | 71.6 | 1.0 | 50.8 | 4.6 |
| 0 3 6 | 1.7354 | 52.70 | 2 | 167.3 | 5.7 | 93.8 | 15.7 |
| 5 1 2 | 1.7295 | 52.90 | 2 | 130.0 | 3.4 | 75.3 | 10.1 |
| 5 0 0 | 1.7224 | 53.13 | 2 | 185.4 | 6.8 | 114.6 | 23.1 |
| 4 5 4 | 1.7223 | 53.13 | 2 | 144.3 | 4.1 | 89.1 | 14.0 |
| 2 3 6 | 1.7191 | 53.24 | 2 | 101.7 | 2.0 | 91.4 | 14.7 |
| 5 0 −1 | 1.7162 | 53.34 | 2 | 73.8 | 1.1 | 47.6 | 4.0 |
| 2 6 3 | 1.7141 | 53.41 | 2 | 157.6 | 4.9 | 104.9 | 19.2 |
| 3 −3 0 | 1.7106 | 53.53 | 2 | 55.3 | 0.6 | 51.6 | 4.6 |
| −1 4 5 | 1.7088 | 53.59 | 2 | 118.9 | 2.8 | 67.8 | 8.0 |
| −4 2 1 | 1.7047 | 53.73 | 2 | 112.1 | 2.4 | 51.9 | 4.7 |
| −4 2 2 | 1.6884 | 54.29 | 2 | 71.3 | 1.0 | 44.3 | 3.3 |
| −3 1 5 | 1.6678 | 55.01 | 2 | 124.1 | 2.8 | 77.6 | 10.0 |
| 4 4 5 | 1.6622 | 55.22 | 2 | 105.6 | 2.0 | 49.7 | 4.1 |
| 1 6 3 | 1.6621 | 55.22 | 2 | 70.4 | 0.9 | 56.3 | 5.3 |
| 4 1 −4 | 1.6615 | 55.24 | 2 | 90.0 | 1.5 | 52.1 | 4.5 |
| 5 5 1 | 1.6551 | 55.47 | 2 | 85.8 | 1.3 | 62.4 | 6.4 |
| −1 5 1 | 1.6526 | 55.57 | 2 | 117.3 | 2.5 | 62.7 | 6.4 |
| 5 4 −1 | 1.6517 | 55.60 | 2 | 47.7 | 0.4 | 51.3 | 4.3 |
| −1 3 6 | 1.6455 | 55.83 | 2 | 119.5 | 2.5 | 60.7 | 6.0 |
| 0 0 6 | 1.6313 | 56.35 | 2 | 99.7 | 1.7 | 68.8 | 7.6 |
| 4 6 3 | 1.6264 | 56.54 | 2 | 62.1 | 0.7 | 47.2 | 3.6 |
| −1 5 4 | 1.6192 | 56.81 | 2 | 121.2 | 2.5 | 58.5 | 5.4 |
| −3 2 5 | 1.6065 | 57.30 | 2 | 64.9 | 0.7 | 51.0 | 4.1 |
| 1 2 −5 | 1.6044 | 57.39 | 2 | 79.2 | 1.0 | 52.2 | 4.2 |
| 3 −1 4 | 1.5997 | 57.57 | 2 | 135.9 | 3.1 | 101.1 | 15.9 |
| 2 2 −5 | 1.5838 | 58.20 | 2 | 75.5 | 0.9 | 89.1 | 12.1 |
| 1 0 6 | 1.5834 | 58.22 | 2 | 108.7 | 1.9 | 97.8 | 14.6 |
| 2 6 0 | 1.5799 | 58.36 | 2 | 106.7 | 1.8 | 74.5 | 8.4 |
| 6 3 0 | 1.5715 | 58.70 | 2 | 53.6 | 0.5 | 63.9 | 6.1 |
| 5 0 −3 | 1.5675 | 58.87 | 2 | 133.9 | 2.8 | 85.5 | 11.0 |
| 0 6 3 | 1.5607 | 59.15 | 2 | 78.7 | 1.0 | 60.6 | 5.5 |
| 3 5 −2 | 1.5600 | 59.18 | 2 | 91.9 | 1.3 | 82.2 | 10.0 |
| −2 4 5 | 1.5440 | 59.86 | 2 | 65.7 | 0.7 | 53.1 | 4.1 |
| 1 5 −2 | 1.5413 | 59.97 | 2 | 93.0 | 1.3 | 55.8 | 4.5 |
| −4 2 4 | 1.5307 | 60.43 | 2 | 138.1 | 2.8 | 68.9 | 6.8 |
| 1 6 0 | 1.5303 | 60.45 | 2 | 65.5 | 0.6 | 64.4 | 6.0 |
| −3 4 2 | 1.5287 | 60.52 | 2 | 59.0 | 0.5 | 50.3 | 3.6 |
| 4 1 5 | 1.5214 | 60.84 | 2 | 123.1 | 2.2 | 76.3 | 8.3 |
| 5 3 −3 | 1.5045 | 61.60 | 2 | 107.4 | 1.6 | 75.7 | 8.0 |
| 6 3 3 | 1.4977 | 61.91 | 2 | 74.5 | 0.8 | 63.8 | 5.6 |
| −4 3 3 | 1.4707 | 63.17 | 2 | 90.7 | 1.1 | 67.2 | 6.1 |
| 4 −3 0 | 1.4593 | 63.72 | 2 | 47.8 | 0.3 | 51.6 | 3.5 |
| 2 4 −4 | 1.4463 | 64.36 | 2 | 76.1 | 0.7 | 55.3 | 4.0 |
| 3 6 6 | 1.4461 | 64.37 | 2 | 122.6 | 1.9 | 66.4 | 5.8 |
| 0 6 0 | 1.4427 | 64.54 | 2 | 52.8 | 0.4 | 52.7 | 3.6 |
| 1 6 6 | 1.4362 | 64.87 | 2 | 78.8 | 0.8 | 77.9 | 7.9 |
| 6 5 4 | 1.4028 | 66.61 | 2 | 65.9 | 0.5 | 65.5 | 5.4 |
| 5 5 −2 | 1.4019 | 66.66 | 2 | 45.9 | 0.3 | 61.5 | 4.7 |
| 3 5 7 | 1.3943 | 67.07 | 2 | 86.7 | 0.9 | 63.0 | 4.9 |
| 6 6 3 | 1.3820 | 67.75 | 2 | 68.4 | 0.5 | 51.2 | 3.2 |
| 3 2 7 | 1.3794 | 67.90 | 2 | 84.8 | 0.8 | 67.0 | 5.5 |
| 3 −3 3 | 1.3710 | 68.37 | 2 | 74.2 | 0.6 | 64.6 | 5.0 |
| 6 3 −3 | 1.3461 | 69.81 | 2 | 70.8 | 0.5 | 59.8 | 4.2 |

### Limits

As a test, six supercells were drawn from the harmonic phonons' own distribution of displacements, with zero-point motion. This is the rms force that the harmonic constants miss in them, as a share of the whole, at the first of 100, 300 and 600 K where it passes 40%. The test's supercell is smaller than the phonons', and has harmonic constants of its own. A large share need not shift an element's mean frequency much.

| T (K) | All atoms of S13 | Na | Si | Cl | Cu | Zn | Se |
| --- | --- | --- | --- | --- | --- | --- | --- |
| 300 | 39% | 60% | 24% | 44% | 51% | 33% | 35% |
| 600 | 54% | 70% | 36% | 60% | 67% | 45% | 49% |

Texture, absorption, anomalous scattering and diffuse scattering are left out. With the force constants interpolated between the supercell's own wave vectors, S13 has imaginary modes down to 0.11i THz, which are left out of any sum that meets them. At q = (1/8, 0, 0) in the conventional cell's reciprocal axes, interpolation gives 0.11i THz, and a supercell that holds that wave vector gives 0.15 THz. So that mode is an artefact of the interpolation. In S13 54% of the rms force at 600 K isn't harmonic, so its values at that temperature and above are rough. For Na in S13 60% of the rms force isn't harmonic at 300 K, so that element's motion is rough from there. No separate long-range electric term is added to the phonons, so the splitting of longitudinal from transverse optical modes is missing at Γ and rough near it.

## Local structure and the atoms' vibrations of polymorph S13

The phonons here are calculated in the learned interatomic potential that was used for the structure search.

Total scattering and X-ray absorption fine structure see distances between atoms, blurred by vibration. Neighbours tend to move together, so the blur is less than their separate motions would give. For two atoms joined by the unit vector d, the mean square relative displacement is σ² = d·U₁·d + d·U₂·d − 2⟨(d·u₁)(d·u₂)⟩, where U is an atom's own mean square displacement and the last term is summed over all the phonons with their phases.

### Polymorph S13

The phonons are the learned potential's, from a supercell of 1551 atoms and a mesh of 8×8×8 wave vectors. Distances are those of its static structure, with no thermal expansion.

#### Near contacts

Each row is a set of contacts that symmetry makes equal, in the first shell of its two elements. Two elements are listed if their shortest distance is within 1.25 times the larger of their nearest-neighbour distances. A shell ends at the widest gap in their distances that begins within 1.35 times the shortest. σ² is in Å². The last column is the share of the two atoms' separate motion at 300 K that their moving together removes.

| Pair | Length (Å) | In the primitive cell | σ² at 20 K | σ² at 100 K | σ² at 200 K | σ² at 300 K | σ² at 450 K | σ² at 600 K | Correlation |
| --- | --- | --- | --- | --- | --- | --- | --- | --- | --- |
| Na–Cl | 2.615 | 1 | 0.0052 | 0.0059 | 0.0083 | 0.0113 | 0.0162 | 0.0212 | 78% |
| Na–Cl | 2.635 | 1 | 0.0055 | 0.0063 | 0.0089 | 0.0123 | 0.0176 | 0.0231 | 80% |
| Na–Cl | 2.668 | 1 | 0.0060 | 0.0071 | 0.0105 | 0.0146 | 0.0212 | 0.0279 | 78% |
| Na–Cl | 2.675 | 1 | 0.0061 | 0.0073 | 0.0110 | 0.0154 | 0.0223 | 0.0294 | 74% |
| Na–Cl | 2.749 | 1 | 0.0080 | 0.0107 | 0.0175 | 0.0250 | 0.0367 | 0.0486 | 75% |
| Na–Cl | 2.749 | 1 | 0.0073 | 0.0095 | 0.0151 | 0.0214 | 0.0314 | 0.0414 | 75% |
| Na–Cl | 2.757 | 1 | 0.0076 | 0.0099 | 0.0159 | 0.0227 | 0.0332 | 0.0439 | 75% |
| Na–Cl | 2.758 | 1 | 0.0076 | 0.0096 | 0.0153 | 0.0218 | 0.0320 | 0.0423 | 74% |
| Na–Cl | 2.764 | 1 | 0.0075 | 0.0100 | 0.0162 | 0.0232 | 0.0340 | 0.0449 | 70% |
| Na–Cl | 2.770 | 1 | 0.0077 | 0.0105 | 0.0172 | 0.0246 | 0.0361 | 0.0477 | 74% |
| Na–Cl | 2.801 | 1 | 0.0082 | 0.0112 | 0.0186 | 0.0267 | 0.0393 | 0.0520 | 64% |
| Na–Cl | 2.804 | 1 | 0.0079 | 0.0107 | 0.0174 | 0.0250 | 0.0367 | 0.0485 | 63% |
| Na–Cl | 2.809 | 1 | 0.0084 | 0.0118 | 0.0197 | 0.0283 | 0.0417 | 0.0552 | 65% |
| Na–Cl | 2.819 | 1 | 0.0092 | 0.0141 | 0.0243 | 0.0352 | 0.0520 | 0.0690 | 64% |
| Na–Cl | 2.834 | 1 | 0.0074 | 0.0105 | 0.0173 | 0.0248 | 0.0365 | 0.0483 | 60% |
| Na–Cl | 2.861 | 1 | 0.0088 | 0.0128 | 0.0216 | 0.0313 | 0.0461 | 0.0611 | 57% |
| Na–Cl | 2.887 | 1 | 0.0096 | 0.0153 | 0.0266 | 0.0388 | 0.0574 | 0.0762 | 54% |
| Na–Cl | 2.898 | 1 | 0.0106 | 0.0172 | 0.0303 | 0.0443 | 0.0657 | 0.0872 | 50% |
| Na–Cl | 2.929 | 1 | 0.0088 | 0.0140 | 0.0242 | 0.0352 | 0.0520 | 0.0689 | 51% |
| Na–Cl | 2.959 | 1 | 0.0119 | 0.0214 | 0.0387 | 0.0568 | 0.0844 | 0.1122 | 42% |
| Na–Cl | 3.011 | 1 | 0.0104 | 0.0183 | 0.0326 | 0.0478 | 0.0709 | 0.0942 | 39% |
| Na–Cl | 3.012 | 1 | 0.0107 | 0.0194 | 0.0349 | 0.0512 | 0.0759 | 0.1009 | 45% |
| Na–Cl | 3.016 | 1 | 0.0103 | 0.0180 | 0.0321 | 0.0470 | 0.0698 | 0.0926 | 40% |
| Na–Cl | 3.106 | 1 | 0.0113 | 0.0216 | 0.0392 | 0.0577 | 0.0857 | 0.1139 | 25% |
| Na–Cl | 3.210 | 1 | 0.0158 | 0.0370 | 0.0699 | 0.1037 | 0.1547 | 0.2059 | 1% |
| Na–Cl | 3.215 | 1 | 0.0183 | 0.0477 | 0.0912 | 0.1356 | 0.2026 | 0.2697 | 4% |
| Na–Cl | 3.240 | 1 | 0.0167 | 0.0406 | 0.0772 | 0.1146 | 0.1711 | 0.2277 | 4% |
| Na–Se | 3.003 | 1 | 0.0067 | 0.0105 | 0.0180 | 0.0261 | 0.0385 | 0.0510 | 69% |
| Na–Se | 3.004 | 1 | 0.0068 | 0.0105 | 0.0181 | 0.0262 | 0.0387 | 0.0513 | 76% |
| Si–Cl | 2.027 | 1 | 0.0019 | 0.0019 | 0.0020 | 0.0022 | 0.0027 | 0.0034 | 97% |
| Si–Cl | 2.028 | 1 | 0.0019 | 0.0019 | 0.0020 | 0.0023 | 0.0028 | 0.0034 | 97% |
| Si–Cl | 2.044 | 1 | 0.0020 | 0.0020 | 0.0021 | 0.0024 | 0.0030 | 0.0037 | 96% |
| Si–Cl | 2.050 | 1 | 0.0020 | 0.0020 | 0.0021 | 0.0024 | 0.0030 | 0.0037 | 95% |
| Si–Cl | 2.053 | 1 | 0.0020 | 0.0020 | 0.0022 | 0.0025 | 0.0031 | 0.0038 | 96% |
| Si–Cl | 2.054 | 1 | 0.0020 | 0.0020 | 0.0022 | 0.0024 | 0.0031 | 0.0038 | 96% |
| Si–Cl | 2.059 | 1 | 0.0020 | 0.0021 | 0.0022 | 0.0025 | 0.0031 | 0.0038 | 95% |
| Si–Cl | 2.059 | 1 | 0.0020 | 0.0021 | 0.0022 | 0.0025 | 0.0031 | 0.0038 | 96% |
| Si–Cl | 2.068 | 1 | 0.0021 | 0.0021 | 0.0023 | 0.0026 | 0.0033 | 0.0040 | 96% |
| Si–Se | 2.183 | 1 | 0.0017 | 0.0017 | 0.0019 | 0.0022 | 0.0029 | 0.0036 | 96% |
| Si–Se | 2.184 | 1 | 0.0017 | 0.0017 | 0.0019 | 0.0022 | 0.0029 | 0.0036 | 96% |
| Si–Se | 2.219 | 1 | 0.0018 | 0.0018 | 0.0020 | 0.0024 | 0.0032 | 0.0040 | 96% |
| Cu–Cl | 2.313 | 1 | 0.0037 | 0.0046 | 0.0070 | 0.0098 | 0.0142 | 0.0187 | 85% |
| Cu–Cl | 2.337 | 1 | 0.0041 | 0.0054 | 0.0086 | 0.0121 | 0.0177 | 0.0234 | 86% |
| Zn–Cl | 2.243 | 1 | 0.0024 | 0.0025 | 0.0031 | 0.0039 | 0.0055 | 0.0071 | 90% |
| Zn–Cl | 2.264 | 1 | 0.0025 | 0.0027 | 0.0034 | 0.0045 | 0.0062 | 0.0081 | 91% |
| Zn–Cl | 2.267 | 1 | 0.0025 | 0.0027 | 0.0034 | 0.0045 | 0.0062 | 0.0081 | 92% |
| Zn–Cl | 2.281 | 1 | 0.0026 | 0.0028 | 0.0036 | 0.0048 | 0.0067 | 0.0087 | 92% |
| Zn–Cl | 2.296 | 1 | 0.0027 | 0.0029 | 0.0038 | 0.0051 | 0.0072 | 0.0093 | 89% |
| Zn–Cl | 2.297 | 1 | 0.0028 | 0.0030 | 0.0040 | 0.0053 | 0.0074 | 0.0097 | 91% |
| Zn–Cl | 2.299 | 1 | 0.0027 | 0.0030 | 0.0039 | 0.0053 | 0.0074 | 0.0097 | 91% |
| Zn–Cl | 2.305 | 1 | 0.0028 | 0.0031 | 0.0042 | 0.0056 | 0.0079 | 0.0103 | 88% |
| Zn–Cl | 2.338 | 1 | 0.0031 | 0.0034 | 0.0047 | 0.0064 | 0.0091 | 0.0119 | 87% |
| Cu–Se | 2.347 | 1 | 0.0023 | 0.0026 | 0.0038 | 0.0052 | 0.0076 | 0.0099 | 92% |
| Zn–Se | 2.412 | 1 | 0.0021 | 0.0024 | 0.0034 | 0.0046 | 0.0066 | 0.0086 | 91% |
| Zn–Se | 2.428 | 1 | 0.0022 | 0.0025 | 0.0035 | 0.0049 | 0.0070 | 0.0092 | 90% |
| Zn–Se | 2.453 | 1 | 0.0023 | 0.0026 | 0.0039 | 0.0054 | 0.0077 | 0.0102 | 89% |

Where a shell is narrow, a measurement sees its thermal σ² and the static variance of its lengths added together. By kind, and split at any gap of over 0.2 Å, these are:

| Pair | Contacts in the primitive cell | Mean length (Å) | Static variance (Å²) | Thermal σ² at 20 K (Å²) | At 300 K | Range of lengths (Å) | Range of σ² at 300 K |
| --- | --- | --- | --- | --- | --- | --- | --- |
| Na–Cl | 27 | 2.872 | 0.0294 | 0.0094 | 0.0406 | 2.615 to 3.240 | 0.0113 to 0.1356 |
| Na–Se | 2 | 3.003 | 0.0000 | 0.0068 | 0.0261 | 3.003 to 3.004 | 0.0261 to 0.0262 |
| Si–Cl | 9 | 2.049 | 0.0002 | 0.0020 | 0.0024 | 2.027 to 2.068 | 0.0022 to 0.0026 |
| Si–Se | 3 | 2.195 | 0.0003 | 0.0017 | 0.0023 | 2.183 to 2.219 | 0.0022 to 0.0024 |
| Cu–Cl | 2 | 2.325 | 0.0001 | 0.0039 | 0.0110 | 2.313 to 2.337 | 0.0098 to 0.0121 |
| Zn–Cl | 9 | 2.288 | 0.0007 | 0.0027 | 0.0050 | 2.243 to 2.338 | 0.0039 to 0.0064 |
| Cu–Se | 1 | 2.347 | 0.0000 | 0.0023 | 0.0052 | 2.347 to 2.347 | 0.0052 to 0.0052 |
| Zn–Se | 3 | 2.431 | 0.0003 | 0.0022 | 0.0049 | 2.412 to 2.453 | 0.0046 to 0.0054 |

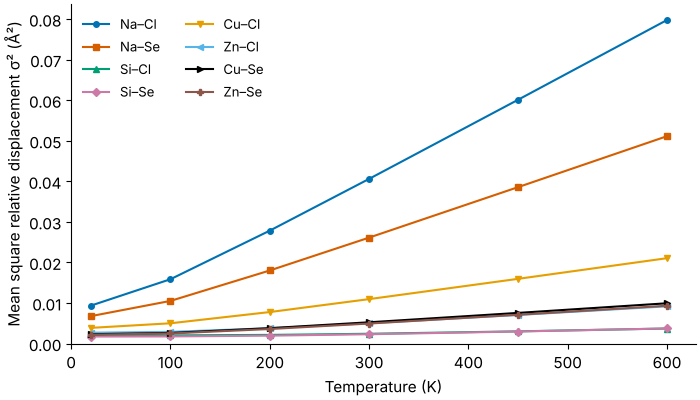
The mean σ² of each kind of near contact in S13. A stiff bond has a small value that rises slowly.

#### Pair distribution

Every pair within 13.5 Å adds a Gaussian of variance σ² at its distance. With ρᵢⱼ(r) the pairs of two elements per Å and per atom, each counted from both of its atoms, ρ the atoms per Å³ and w an element's weight, G(r) = Σ wᵢ·wⱼ·ρᵢⱼ(r)/(⟨w⟩²·r) − 4πr·ρ. Here ρ = 1/25.843. For X-rays w is taken as the atomic number, and for neutrons it is the natural element's scattering length in pymatgen's table. At 300 K, in 1/Å²:

| r (Å) | X-rays | neutrons |
| --- | --- | --- |
| 1.20 | −0.58 | −0.58 |
| 1.30 | −0.63 | −0.63 |
| 1.40 | −0.68 | −0.68 |
| 1.50 | −0.73 | −0.73 |
| 1.60 | −0.78 | −0.78 |
| 1.70 | −0.83 | −0.83 |
| 1.80 | −0.88 | −0.88 |
| 1.90 | −0.90 | −0.90 |
| 2.00 | −0.07 | −0.05 |
| 2.10 | 0.06 | −0.04 |
| 2.20 | 0.99 | 0.12 |
| 2.30 | 1.58 | 0.52 |
| 2.40 | 1.03 | −0.15 |
| 2.50 | −0.17 | −0.71 |
| 2.60 | −0.78 | −0.78 |
| 2.70 | −0.75 | −0.69 |
| 2.80 | −0.76 | −0.72 |
| 2.90 | −0.85 | −0.84 |
| 3.00 | −0.93 | −0.95 |
| 3.10 | −0.84 | −0.79 |
| 3.20 | −0.36 | −0.02 |
| 3.30 | 0.15 | 0.65 |
| 3.40 | 0.50 | 0.81 |
| 3.50 | 1.02 | 1.29 |
| 3.60 | 1.32 | 1.64 |
| 3.70 | 1.10 | 1.46 |
| 3.80 | 0.89 | 1.27 |
| 3.90 | 0.72 | 1.09 |
| 4.00 | 0.49 | 0.80 |
| 4.10 | 0.24 | 0.46 |
| 4.20 | 0.03 | 0.18 |
| 4.30 | −0.14 | −0.05 |
| 4.40 | −0.30 | −0.24 |
| 4.50 | −0.41 | −0.38 |
| 4.60 | −0.48 | −0.48 |
| 4.70 | −0.55 | −0.56 |
| 4.80 | −0.64 | −0.65 |
| 4.90 | −0.73 | −0.75 |
| 5.00 | −0.80 | −0.83 |
| 5.10 | −0.77 | −0.87 |
| 5.20 | −0.64 | −0.81 |
| 5.30 | −0.39 | −0.64 |
| 5.40 | −0.09 | −0.40 |
| 5.50 | 0.16 | −0.20 |
| 5.60 | 0.30 | −0.09 |
| 5.70 | 0.34 | −0.05 |
| 5.80 | 0.31 | −0.03 |
| 5.90 | 0.20 | −0.02 |
| 6.00 | 0.06 | 0.03 |
| 6.10 | −0.01 | 0.14 |
| 6.20 | 0.06 | 0.31 |
| 6.30 | 0.22 | 0.52 |
| 6.40 | 0.39 | 0.69 |
| 6.50 | 0.47 | 0.78 |
| 6.60 | 0.44 | 0.76 |
| 6.70 | 0.35 | 0.68 |
| 6.80 | 0.31 | 0.59 |
| 6.90 | 0.32 | 0.53 |
| 7.00 | 0.36 | 0.48 |
| 7.10 | 0.37 | 0.40 |
| 7.20 | 0.29 | 0.27 |
| 7.30 | 0.16 | 0.12 |
| 7.40 | −0.01 | −0.03 |
| 7.50 | −0.16 | −0.18 |
| 7.60 | −0.29 | −0.33 |
| 7.70 | −0.38 | −0.45 |
| 7.80 | −0.44 | −0.54 |
| 7.90 | −0.47 | −0.57 |
| 8.00 | −0.46 | −0.56 |

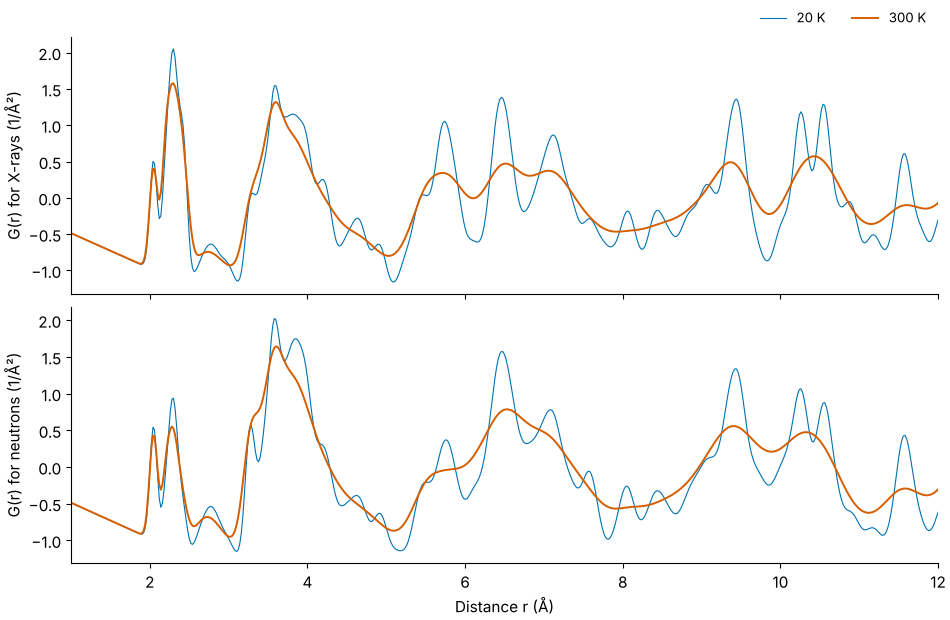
The reduced pair distribution function of S13 at 20 and 300 K, weighted for X-rays and for neutrons. The peaks' widths come from harmonic vibration alone, with no instrument's blur.

#### Kinetic energies and isotopes

An atom's kinetic energy K is half of its share of every mode's energy, and its mean force constant is its mass times its mean square angular frequency. K exceeds the classical 3kT/2 by an amount that, when hot, goes as the force constant over the mass, so among one element's sites the stiffest draws the heavy isotopes most. Modes too soft to count elsewhere are given their classical energy here. For a nominal isotope one unit heavier than the element's mean mass m, whether or not it has one, ln β = (K/kT − 3/2)/(m + 1), to first order in the mass. For the first site below at 300 K that is (40.279/25.852 − 1.5)/(22.99 + 1) = 2.42×10⁻³. Between two phases at equilibrium the difference of their 1000 ln β is the vibrational part of the fractionation, per thousand. In the heaviest elements the nucleus's size matters more.

| Element | Atoms | Nearest neighbour (Å) | K at 20 K (meV) | K at 300 K | K at 600 K | Force constant (N/m) | 1000 ln β at 300 K | At 600 K |
| --- | --- | --- | --- | --- | --- | --- | --- | --- |
| Na | 1 | 2.668 | 12.260 | 40.279 | 78.314 | 28 | 2.42 | 0.61 |
| Na | 1 | 2.801 | 11.752 | 40.067 | 78.205 | 24 | 2.08 | 0.52 |
| Na | 1 | 2.635 | 12.540 | 40.431 | 78.392 | 31 | 2.66 | 0.67 |
| Na | 1 | 2.675 | 12.094 | 40.207 | 78.277 | 26 | 2.30 | 0.58 |
| Na | 1 | 2.615 | 13.663 | 40.701 | 78.530 | 36 | 3.10 | 0.79 |
| Si | 1 | 2.028 | 39.904 | 53.759 | 85.644 | 370 | 19.92 | 5.38 |
| Si | 1 | 2.027 | 39.686 | 53.653 | 85.586 | 368 | 19.78 | 5.34 |
| Si | 1 | 2.044 | 39.989 | 53.793 | 85.661 | 371 | 19.97 | 5.39 |
| Cl | 1 | 2.243 | 14.067 | 41.182 | 78.784 | 70 | 2.55 | 0.65 |
| Cl | 1 | 2.050 | 16.936 | 42.681 | 79.612 | 118 | 4.14 | 1.09 |
| Cl | 1 | 2.028 | 16.709 | 42.816 | 79.697 | 123 | 4.29 | 1.14 |
| Cl | 1 | 2.053 | 16.227 | 42.434 | 79.480 | 110 | 3.88 | 1.02 |
| Cl | 1 | 2.264 | 13.813 | 40.995 | 78.686 | 64 | 2.35 | 0.60 |
| Cl | 1 | 2.267 | 15.379 | 41.357 | 78.870 | 74 | 2.74 | 0.70 |
| Cl | 1 | 2.296 | 15.361 | 41.333 | 78.856 | 74 | 2.71 | 0.69 |
| Cl | 1 | 2.059 | 16.757 | 42.587 | 79.558 | 115 | 4.04 | 1.06 |
| Cl | 1 | 2.027 | 16.649 | 42.787 | 79.682 | 122 | 4.25 | 1.13 |
| Cl | 1 | 2.059 | 16.664 | 42.496 | 79.507 | 112 | 3.95 | 1.04 |
| Cl | 1 | 2.338 | 14.076 | 40.803 | 78.582 | 58 | 2.15 | 0.54 |
| Cl | 1 | 2.281 | 16.155 | 41.543 | 78.965 | 80 | 2.93 | 0.75 |
| Cl | 1 | 2.305 | 13.801 | 40.823 | 78.594 | 59 | 2.17 | 0.55 |
| Cl | 1 | 2.054 | 16.535 | 42.566 | 79.550 | 114 | 4.02 | 1.06 |
| Cl | 1 | 2.044 | 16.626 | 42.675 | 79.613 | 118 | 4.14 | 1.09 |
| Cl | 1 | 2.068 | 15.916 | 42.288 | 79.396 | 105 | 3.73 | 0.98 |
| Cl | 1 | 2.297 | 13.997 | 40.881 | 78.624 | 60 | 2.23 | 0.57 |
| Cl | 1 | 2.299 | 16.151 | 41.502 | 78.942 | 78 | 2.89 | 0.74 |
| Cu | 1 | 2.313 | 9.669 | 39.935 | 78.141 | 59 | 0.69 | 0.18 |
| Zn | 1 | 2.243 | 14.380 | 41.148 | 78.764 | 126 | 1.38 | 0.35 |
| Zn | 1 | 2.267 | 14.684 | 41.249 | 78.816 | 131 | 1.44 | 0.37 |
| Zn | 1 | 2.264 | 14.358 | 41.158 | 78.769 | 127 | 1.39 | 0.35 |
| Se | 1 | 2.183 | 13.591 | 41.188 | 78.800 | 157 | 1.17 | 0.30 |
| Se | 1 | 2.184 | 13.604 | 41.207 | 78.809 | 159 | 1.17 | 0.30 |
| Se | 1 | 2.219 | 14.677 | 41.322 | 78.861 | 165 | 1.23 | 0.32 |

### Limits

As a test, six supercells were drawn from the harmonic phonons' own distribution of displacements, with zero-point motion. This is the rms force that the harmonic constants miss in them, as a share of the whole, at the first of 100, 300 and 600 K where it passes 40%. The test's supercell is smaller than the phonons', and has harmonic constants of its own. A large share need not shift an element's mean frequency much.

| T (K) | All atoms of S13 | Na | Si | Cl | Cu | Zn | Se |
| --- | --- | --- | --- | --- | --- | --- | --- |
| 300 | 39% | 60% | 24% | 44% | 51% | 33% | 35% |
| 600 | 54% | 70% | 36% | 60% | 67% | 45% | 49% |

The motion is harmonic, so the peaks are symmetric. These values have no error bar of their own. With the force constants interpolated between the supercell's own wave vectors, S13 has imaginary modes down to 0.11i THz, which are left out of any sum that meets them. At q = (1/8, 0, 0) in the conventional cell's reciprocal axes, interpolation gives 0.11i THz, and a supercell that holds that wave vector gives 0.15 THz. So that mode is an artefact of the interpolation. In S13 54% of the rms force at 600 K isn't harmonic, so its values at that temperature and above are rough. For Na in S13 60% of the rms force isn't harmonic at 300 K, so that element's motion is rough from there. No separate long-range electric term is added to the phonons, so the splitting of longitudinal from transverse optical modes is missing at Γ and rough near it.

## Optical properties of Na5Zn3CuSi3Se3Cl18 in polymorph S13

It is one ordered structure, in space group P1.

#### Set-up

The cell has 33 atoms, and these vectors in Å, which fix the axes x, y and z and all fractional coordinates: a₁ = (9.4437, -0.0206, -0.0157); a₂ = (4.3844, 9.1829, 0.0104); a₃ = (1.1318, 3.9052, 9.6864). The ground state is that of r²SCAN+rVV10 in VASP, at 600 eV on a 2×2×2 mesh, with 238 valence electrons.

```
       N       E                     dE             d eps       ncg     rms          rms(c)
DAV:   1    -0.271789981082E+03   -0.27179E+03   -0.65269E+00  3520   0.137E+01    0.470E+00
DAV:   2    -0.271698373337E+03    0.91608E-01   -0.10970E+00  4112   0.152E+01    0.325E+00
DAV:   3    -0.271696510377E+03    0.18630E-02   -0.17831E-01  4416   0.325E+00    0.189E+00
DAV:   4    -0.271695501462E+03    0.10089E-02   -0.38115E-02  4376   0.207E+00    0.225E-01
DAV:   5    -0.271694781469E+03    0.71999E-03   -0.77872E-03  4216   0.968E-01    0.125E-01
DAV:   6    -0.271694548688E+03    0.23278E-03   -0.94842E-04  4568   0.214E-01    0.837E-02
DAV:   7    -0.271694329410E+03    0.21928E-03   -0.20247E-04  3968   0.836E-02    0.266E-02
DAV:   8    -0.271694253935E+03    0.75474E-04   -0.43399E-05  2344   0.499E-02    0.119E-02
DAV:   9    -0.271694232713E+03    0.21222E-04   -0.15105E-05  2168   0.467E-02    0.618E-03
DAV:  10    -0.271694227067E+03    0.56463E-05   -0.18308E-05  1888   0.514E-02
   1 F= -.27169423E+03 E0= -.27169423E+03  d E =-.188883E-23
```

Its density was then held while many empty bands were found on other meshes. ε₂ is the sum of the squared dipoles of all the vertical transitions at each energy, integrated by tetrahedra, and ε₁ follows from it by the Kramers–Kronig relation. This treats electrons and holes as independent, so it has no excitons, no local fields and no transitions that need a phonon. These are the optical run's main settings.

```
ENCUT = 600
NBANDS = 358
ISMEAR = -5
SIGMA = 0.03
METAGGA = R2SCAN
LUSE_VDW = True
BPARAM = 11.95
CPARAM = 0.0093
ICHARG = 11
LOPTICS = True
OMEGAMAX = 120
NEDOS = 12001
CSHIFT = 1e-06
```

#### Convergence

On the 2×2×2 mesh VASP's real part begins with the static tensor:

```
  frequency dependent      REAL DIELECTRIC FUNCTION (independent particle, no local field effects) density-density
     E(ev)        X           Y           Z          XY          YZ          ZX
    0.000000    3.269114    3.274526    3.222493   -0.060435    0.046258   -0.041814
```

On the 3×3×3 mesh VASP's real part begins with the static tensor:

```
  frequency dependent      REAL DIELECTRIC FUNCTION (independent particle, no local field effects) density-density
     E(ev)        X           Y           Z          XY          YZ          ZX
    0.000000    3.270010    3.276983    3.224224   -0.060992    0.046815   -0.042070
```

| Mesh | Distinct points | Bands | Complete to (eV) | Least direct gap (eV) | ε₁(0) along x | Along y | Along z | Mean |
| --- | --- | --- | --- | --- | --- | --- | --- | --- |
| 2×2×2 | 8 | 368 | 23.54 | 2.953 | 3.269 | 3.275 | 3.223 | 3.255 |
| 3×3×3 | 14 | 368 | 23.47 | 2.953 | 3.270 | 3.277 | 3.224 | 3.257 |

A run is complete up to its top band's lowest level, measured from the valence top. VASP rounds the number of bands up to suit its processors, so two meshes can have unlike numbers. The finer mesh is the one used from here on. As a check, the static limit was also summed directly from the dipoles at the mesh's points, as ε = 1 + (8π e²/V) Σ w r²/ΔE, where r² is the squared dipole as a mean over x, y and z, with e² = 14.400 eV Å, V = 840.39 Å³ and w each point's weight with its spins. That gives 3.255, against 3.257 from VASP. Up to 21 eV, where both runs are complete, this sum is 3.216 on the coarser mesh and 3.213 on the finer. The table shows how this sum and the oscillator strengths build up with the transitions' energy.

| Up to (eV) | ε₁(0) so far | Electrons' worth of strength |
| --- | --- | --- |
| 3 | 1.001 | 0.00 |
| 4 | 1.020 | 0.16 |
| 5 | 1.069 | 0.77 |
| 6 | 1.278 | 4.83 |
| 7 | 1.532 | 11.37 |
| 8 | 1.789 | 20.22 |
| 9 | 2.051 | 31.81 |
| 10 | 2.332 | 47.29 |
| 12 | 2.751 | 77.91 |
| 14 | 2.976 | 100.69 |
| 16 | 3.091 | 116.37 |
| 18 | 3.159 | 128.14 |
| 20 | 3.199 | 136.96 |
| 22 | 3.224 | 143.51 |
| 24 | 3.238 | 148.06 |
| 26 | 3.246 | 150.94 |
| 28 | 3.249 | 152.27 |
| 30 | 3.250 | 152.99 |
| all | 3.255 | 157.38 |

A complete set of bands would give about the cell's 238 electrons, so 81 are missing, all in transitions above 23.47 eV. One electron's strength at the energy ΔE adds (4π e² ħ²/mV)/ΔE² = 1.64 eV²/ΔE² to the static permittivity. So the permittivity here is too low, by at most 81 × 1.64/23.47² = 0.24, and by less as far as those transitions lie higher.

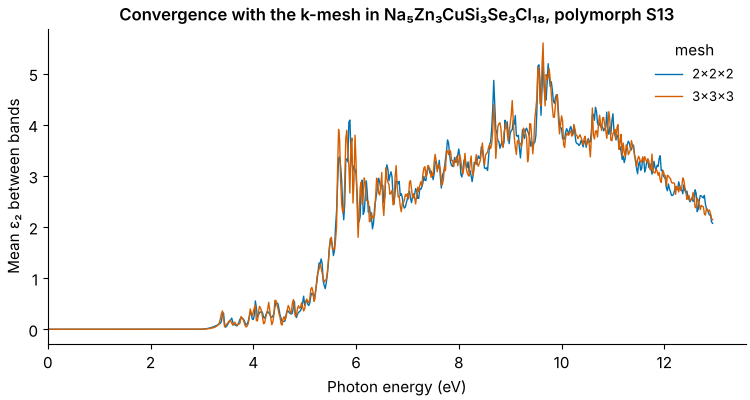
The mean ε₂ of transitions between bands on each k-mesh, as calculated, with no shift and no further smoothing.

#### The gap

The band edges were sought on the finer mesh and in a further run at the held density, at Γ and at the band edges' own points. These are VASP's levels in eV round the gap, where the edges and the least direct gap lie.

```
 k-point     1 :       0.0000    0.0000    0.0000
  band No.  band energies     occupation
    118       1.5582      2.00000
    119       1.7330      2.00000
    120       4.6861      0.00000
    121       5.1662      0.00000
```

So r²SCAN+rVV10 has the valence top at Γ and the conduction bottom at Γ, and its gap is 4.6861 − 1.7330 = 2.953 eV. The least direct gap is 2.953 eV, at Γ.

A semilocal functional tends to make gaps too narrow, so the levels were calculated again in the hybrid HSE06. A gap needs fewer k-points than a spectrum does. It was run at 500 eV on a 2×2×2 mesh, with the band edges' own points added at no weight where the mesh lacks them. r²SCAN was run first with the same settings and no rVV10, to give the starting orbitals and a gap to compare with.

```
 k-point     1 :       0.0000    0.0000    0.0000
  band No.  band energies     occupation
    118       1.5847      2.00000
    119       1.7594      2.00000
    120       4.7541      0.00000
    121       5.1956      0.00000
```

Its gap is 4.7541 − 1.7594 = 2.995 eV, and its least direct gap among these few points 2.995 eV. The hybrid then took these settings and cycles.

```
ENCUT = 500
NBANDS = 144
GGA = PE
LHFCALC = True
HFSCREEN = 0.20787
PRECFOCK = Fast
```

```
       N       E                     dE             d eps       ncg     rms          rms(c)
DAV:   1    -0.137227864377E+03   -0.13723E+03   -0.27053E+00  3864   0.288E+01    0.312E+00
DAV:   2    -0.137285796267E+03   -0.57932E-01   -0.67473E-01  3616   0.487E+00    0.327E+00
DAV:   3    -0.137283224413E+03    0.25719E-02   -0.62406E-02  3928   0.187E+00    0.253E+00
DAV:   4    -0.137280949817E+03    0.22746E-02   -0.10412E-02  2848   0.871E-01    0.192E+00
DAV:   5    -0.137280382272E+03    0.56754E-03   -0.42841E-03  2520   0.337E-01    0.146E+00
DAV:   6    -0.137280209568E+03    0.17270E-03   -0.13293E-03  1808   0.162E-01    0.111E+00
DAV:   7    -0.137280126375E+03    0.83192E-04   -0.37471E-04  1440   0.152E-01
   1 F= -.13728013E+03 E0= -.13728013E+03  d E =-.161081E-27
```

These are its levels at every point that was run.

```
 k-point     1 :       0.0000    0.0000    0.0000
  band No.  band energies     occupation
    118       0.5496      2.00000
    119       0.6627      2.00000
    120       4.9299      0.00000
    121       5.4879      0.00000
 k-point     2 :       0.5000    0.0000    0.0000
  band No.  band energies     occupation
    118       0.5425      2.00000
    119       0.6633      2.00000
    120       5.4388      0.00000
    121       5.5657      0.00000
 k-point     3 :       0.0000    0.5000    0.0000
  band No.  band energies     occupation
    118       0.5563      2.00000
    119       0.6310      2.00000
    120       5.4562      0.00000
    121       5.6227      0.00000
 k-point     4 :       0.5000    0.5000    0.0000
  band No.  band energies     occupation
    118       0.5493      2.00000
    119       0.6286      2.00000
    120       5.4731      0.00000
    121       5.5766      0.00000
 k-point     5 :       0.0000    0.0000    0.5000
  band No.  band energies     occupation
    118       0.4994      2.00000
    119       0.6516      2.00000
    120       5.3829      0.00000
    121       5.5114      0.00000
 k-point     6 :       0.5000    0.0000    0.5000
  band No.  band energies     occupation
    118       0.4912      2.00000
    119       0.6509      2.00000
    120       5.4534      0.00000
    121       5.5953      0.00000
 k-point     7 :       0.0000    0.5000    0.5000
  band No.  band energies     occupation
    118       0.5254      2.00000
    119       0.6494      2.00000
    120       5.4398      0.00000
    121       5.6558      0.00000
 k-point     8 :       0.5000    0.5000    0.5000
  band No.  band energies     occupation
    118       0.5160      2.00000
    119       0.6510      2.00000
    120       5.4498      0.00000
    121       5.6197      0.00000
```

The valence top lies at (0.5, 0, 0) and the conduction bottom at Γ, so the gap is 4.9299 − 0.6633 = 4.267 eV. Among these points the least direct gap is 4.267 eV, at Γ. At the same settings the hybrid thus changes the gap by +1.272 eV. Those settings, with no rVV10, a lower cutoff and fewer points, take the gap from r²SCAN+rVV10's 2.953 to 2.995 eV, which no error bar here covers. Against the gap of the spectrum's own bands, HSE06's lies 4.2666 − 2.9531 = 1.3135 eV higher. Moving all their empty levels up by that puts their least direct gap at 2.953 + 1.314 = 4.27 eV.

For an error bar both were run again on a 1×1×1 mesh. First r²SCAN, then HSE06:

```
 k-point     1 :       0.0000    0.0000    0.0000
  band No.  band energies     occupation
    118       1.5892      2.00000
    119       1.7627      2.00000
    120       4.7594      0.00000
    121       5.2038      0.00000
```

```
 k-point     1 :       0.0000    0.0000    0.0000
  band No.  band energies     occupation
    118       0.5450      2.00000
    119       0.6542      2.00000
    120       4.9521      0.00000
    121       5.5027      0.00000
```

Here the gaps are 4.7594 − 1.7627 = 2.997 eV and 4.9521 − 0.6542 = 4.298 eV, so the hybrid's change is +1.301 eV. HSE06's gaps on the two meshes differ by |4.2666 − 4.2979| = 0.0313 eV.

Heavy atoms' orbitals make up part of the band edges, so r²SCAN was also run with spinors and spin–orbit coupling, self-consistently on a 2×2×2 mesh with the band edges' own points added. Without the coupling it gave edges that are already printed above. These are the edges with it, where each level holds one electron.

```
 k-point     1 :       0.0000    0.0000    0.0000
  band No.  band energies     occupation
    235       1.5762      1.00000
    236       1.5762      1.00000
    237       1.7906      1.00000
    238       1.7906      1.00000
    239       4.7540      0.00000
    240       4.7540      0.00000
    241       5.1955      0.00000
    242       5.1955      0.00000
```

The gap goes from 4.7541 − 1.7594 = 2.995 eV to 4.7540 − 1.7906 = 2.963 eV, a change of -0.031 eV. Added to HSE06's gap, that gives 4.24 eV. The spectrum below leaves the coupling out.

#### Which transitions are allowed

A transition's oscillator strength along an axis is f = ΔE |r|² / (ħ²/2m), with r the dipole between its two states, read from VASP's file WAVEDER. It is added up over degenerate levels, for one spin. ħ²/2m is 3.810 eV Å². Here and below, physical constants are CODATA's. V1 is the highest filled band and C1 the lowest empty one. Here a transition counts as allowed if f reaches 0.05 along some axis, as forbidden if it stays under 0.001, and as weak in between. These are the lowest at the points of the further run, among those from at most the 11 highest filled bands to at most the 7 lowest empty ones, with r²SCAN+rVV10's own energies.

At Γ:

| ΔE (eV) | From | To | r² along x, y, z (Å²) | f along x | f along y | f along z | Kind |
| --- | --- | --- | --- | --- | --- | --- | --- |
| 2.953 | V1 (Cu d 86%) | C1 (Cl s 23%, Si s 18%, Zn s 16% and Cl p 12%) | 0.0248, 0.1375, 0.0280 | 0.0192 | 0.1066 | 0.0217 | allowed |
| 3.128 | V2 (Cu d 85%) | C1 (Cl s 23%, Si s 18%, Zn s 16% and Cl p 12%) | 0.0160, 0.0049, 0.0878 | 0.0131 | 0.0040 | 0.0721 | allowed |
| 3.433 | V1 (Cu d 86%) | C2 (Si s 40%, Cl p 24% and Se p 17%) | 0.0245, 0.0054, 0.0007 | 0.0220 | 0.0049 | 0.0006 | weak |
| 3.496 | V3 (Cu d 96%) | C1 (Cl s 23%, Si s 18%, Zn s 16% and Cl p 12%) | 0.0035, 0.0011, 0.0003 | 0.0032 | 0.0011 | 0.0003 | weak |
| 3.504 | V4 (Cu d 96%) | C1 (Cl s 23%, Si s 18%, Zn s 16% and Cl p 12%) | 0.0013, 0.0002, 0.0004 | 0.0012 | 0.0001 | 0.0003 | weak |
| 3.595 | V1 (Cu d 86%) | C3 (Si s 42%, Cl p 27% and Se p 15%) | 0.0008, 0.0007, 0.0012 | 0.0007 | 0.0007 | 0.0011 | weak |
| 3.603 | V5 (Cu d 95%) | C1 (Cl s 23%, Si s 18%, Zn s 16% and Cl p 12%) | 0.0116, 0.0015, 0.0012 | 0.0109 | 0.0014 | 0.0011 | weak |
| 3.608 | V2 (Cu d 85%) | C2 (Si s 40%, Cl p 24% and Se p 17%) | 0.0001, 0.0027, 0.0106 | 0.0001 | 0.0026 | 0.0100 | weak |
| 3.770 | V2 (Cu d 85%) | C3 (Si s 42%, Cl p 27% and Se p 15%) | 0.0008, 0.0016, 0.0000 | 0.0008 | 0.0016 | 0.0000 | weak |
| 3.924 | V1 (Cu d 86%) | C4 (Zn s 23%, Cl p 22%, Si p 15% and Si s 13%) | 0.0237, 0.0051, 0.0064 | 0.0244 | 0.0052 | 0.0066 | weak |
| 3.976 | V3 (Cu d 96%) | C2 (Si s 40%, Cl p 24% and Se p 17%) | 0.0034, 0.0022, 0.0006 | 0.0036 | 0.0024 | 0.0006 | weak |
| 3.984 | V4 (Cu d 96%) | C2 (Si s 40%, Cl p 24% and Se p 17%) | 0.0100, 0.0104, 0.0023 | 0.0104 | 0.0109 | 0.0024 | weak |

The lowest transition, at Γ, goes from Cu d 86% to Cl s 23%, Si s 18%, Zn s 16% and Cl p 12%. It is allowed, with f = 0.107 along y.

#### The spectrum

These are rows of VASP's imaginary part, every 0.1 eV and then every 0.5, on the 3×3×3 mesh, from just under the gap, before any shift.

```
  frequency dependent IMAGINARY DIELECTRIC FUNCTION (independent particle, no local field effects) density-density
     E(ev)      X         Y         Z        XY        YZ        ZX
    2.700000    0.000000    0.000000    0.000000    0.000000    0.000000    0.000000
    2.800000    0.000000    0.000000    0.000000    0.000000    0.000000    0.000000
    2.900000    0.000000    0.000000    0.000000    0.000000    0.000000    0.000000
    3.000000    0.000248    0.001845    0.000528    0.000397   -0.000917   -0.000151
    3.100000    0.002430    0.018086    0.005176    0.003893   -0.008987   -0.001484
    3.200000    0.007290    0.051278    0.016693    0.011203   -0.024851   -0.003379
    3.300000    0.020798    0.136909    0.052701    0.017413   -0.064457    0.001125
    3.400000    0.161738    0.642461    0.281701   -0.190502   -0.360005    0.136865
    3.500000    0.163027    0.060841    0.121663    0.004786    0.002484   -0.032857
    3.600000    0.062878    0.059962    0.063473    0.018356   -0.021153   -0.024321
    3.700000    0.061647    0.025866    0.204248   -0.016016   -0.020688    0.082283
    3.800000    0.252729    0.132914    0.227327   -0.061315    0.009628   -0.057353
    3.900000    0.152489    0.120625    0.053759   -0.038909   -0.018311   -0.036743
    4.000000    0.355524    0.376633    0.299212   -0.262096   -0.225007    0.199395
    4.100000    0.255133    0.257860    0.442977   -0.074891   -0.076875    0.124878
    4.200000    0.075783    0.083433    0.125962   -0.025064   -0.034779   -0.047485
    4.300000    0.508352    0.436200    0.737033   -0.314568   -0.356874    0.359939
    4.400000    0.362808    0.112142    0.343110   -0.117905   -0.102987   -0.043865
    4.500000    0.252925    0.399814    0.206448    0.161796   -0.128145   -0.071931
    4.600000    0.194651    0.234593    0.292861    0.048591   -0.109834   -0.036799
    4.700000    0.280095    0.552026    0.416263   -0.026607   -0.128311   -0.047260
    4.800000    0.269333    0.286316    0.510465   -0.029996   -0.198068   -0.022153
    4.900000    0.268280    0.290577    0.630887    0.033223   -0.181073    0.066488
    5.000000    0.489521    0.358866    0.346613    0.005774   -0.050483   -0.098593
    5.100000    0.952617    0.372499    0.433348    0.191649    0.040297    0.016414
    5.200000    0.920804    0.477031    0.352147    0.172119    0.057034   -0.051809
    5.300000    1.955673    0.966381    0.954523   -0.045259    0.385459   -0.351498
    5.400000    1.477266    0.623070    0.776499   -0.117503    0.175143   -0.200556
    5.500000    2.774022    1.384473    1.028465   -0.331213    0.357102   -0.246093
    5.600000    1.903740    1.793928    1.472590   -1.053570    0.742090   -0.746659
    5.700000    5.065752    2.037122    1.252971   -1.653682    0.848883   -1.440963
    5.800000    5.957641    3.395508    2.466615   -3.012008    2.147081   -2.552237
    5.900000    3.887051    4.683705    3.102064   -3.015438    2.390783   -1.941865
    6.000000    3.235240    4.127279    2.106777   -2.460701    1.618138   -1.528056
    6.100000    2.979448    3.243162    2.632576   -1.722178    1.286760   -1.492553
    6.200000    2.418101    3.125441    1.893081   -1.251184    0.610504   -0.415262
    6.300000    2.300066    3.117160    1.640815   -0.327532    0.558442    0.083604
    6.400000    2.388472    4.652918    1.874117    0.639503    0.692436    0.132965
    6.500000    3.551464    4.028351    1.933269    0.342616    0.416928   -0.021903
    6.600000    3.141622    3.808118    1.770986    0.826735    0.970858    0.398080
    6.700000    3.015477    3.334375    1.951757    0.108941    0.825064    0.194115
    6.800000    3.079290    3.027220    2.477890    0.090182    0.566726    0.174290
    6.900000    2.546375    2.520135    2.199707   -0.058481    0.455117    0.129613
    7.000000    2.338238    2.639817    3.150410   -0.084937    0.381072    0.191264
    7.100000    2.382586    2.380484    2.900714   -0.301766    0.173832    0.260118
    7.200000    2.321893    2.722235    3.510723    0.037654    0.003942    0.211698
    7.300000    2.517965    2.757279    3.925189    0.076212   -0.091439   -0.022668
    7.400000    2.561831    3.246466    3.696742    0.180719   -0.175193   -0.120309
    7.500000    2.508073    3.020204    3.368397    0.243469   -0.046556    0.070014
    7.600000    3.104131    2.769961    3.632970    0.593831   -0.147868   -0.003723
    7.700000    2.954176    2.617292    3.053889    0.511047   -0.121836    0.066558
    7.800000    3.194527    3.341547    3.615023    0.702170   -0.463967    0.178536
    7.900000    3.026117    2.847804    3.430575    0.596592   -0.377600    0.083100
    8.000000    2.924890    3.141951    3.734683    0.671979   -0.368660    0.414019
    8.100000    3.001798    3.166685    3.589025    0.457194   -0.490955    0.126246
    8.200000    2.681328    3.099311    3.032684    0.354143   -0.272999    0.060320
    8.300000    3.104932    3.080629    3.540817    0.305189   -0.230474    0.105114
    8.400000    2.966376    3.301397    3.502505    0.409913   -0.103788    0.133055
    8.500000    3.122582    3.211561    3.336793    0.570147   -0.150416    0.025296
    8.600000    3.169969    4.257465    3.635041    0.383103   -0.255001    0.062790
    8.700000    3.507939    5.111542    3.888244   -0.028292   -0.082360   -0.035382
    8.800000    3.872873    4.473672    3.843018   -0.086907    0.102548   -0.056092
    8.900000    3.826341    4.162550    3.808664    0.021782   -0.181693   -0.070941
    9.000000    3.617429    4.033762    4.547002    0.471384   -0.404255    0.082426
    9.100000    3.342815    3.648505    3.876691    0.449025   -0.079273    0.252624
    9.200000    3.353426    3.657022    3.795134    0.225436   -0.164176    0.345655
    9.300000    3.661625    3.859529    3.942342   -0.119409   -0.316847    0.252479
    9.400000    3.784736    3.831867    4.348678    0.067028   -0.445119    0.166989
    9.500000    3.717071    3.746746    5.454608    0.590222   -0.303140    0.584765
    9.600000    3.833553    4.383156    4.885768    0.578329   -0.284733    0.233267
    9.700000    4.371373    5.056867    5.760100    1.073200   -1.089587   -0.053136
    9.800000    4.399852    4.989850    4.560877    1.053030   -0.460696    0.304367
    9.900000    4.315402    4.752329    4.433990    0.531775   -0.785141   -0.040452
   10.000000    4.310119    4.217221    4.221591    0.288128   -0.343001    0.261787
   10.100000    3.637969    4.391964    3.568506    0.086105   -0.333665    0.121482
   10.200000    3.670773    3.980020    3.598398   -0.172082   -0.072534    0.204582
   10.300000    3.778077    3.723650    3.908802   -0.231424   -0.206397    0.315255
   10.400000    3.789974    3.616066    3.832501   -0.288365    0.070224   -0.001806
   10.500000    3.236442    3.915031    3.913805   -0.134994   -0.025818    0.118763
   10.600000    4.260229    3.815337    5.371207    0.302606    0.443562    0.860226
   10.700000    3.710287    3.404606    4.062452    0.209708    0.194744    0.134330
   10.800000    4.014957    3.858507    4.563727    0.163859    0.271571    0.099498
   10.900000    3.906898    3.703007    4.336704    0.509231    0.260996    0.365841
   11.000000    3.801326    3.469184    4.503924    0.385459   -0.278937    0.383410
   11.100000    4.281663    3.672870    4.337802    0.532651   -0.080516    0.666241
   11.200000    3.869882    3.285066    3.916426    0.509237   -0.283969    0.249200
   11.300000    3.304086    3.320528    3.630370    0.460001   -0.019855    0.058898
   11.400000    3.534469    3.234924    3.988211    0.321489   -0.033705    0.357649
   11.500000    3.253877    3.179368    3.635746    0.383744   -0.065460    0.416450
   11.600000    3.157590    3.231322    3.332041    0.306253   -0.117999    0.219000
   11.700000    3.306798    3.229765    3.266317    0.147418   -0.265138    0.278297
   11.800000    3.018533    3.082295    3.064912    0.148407   -0.132446    0.158025
   11.900000    3.209546    2.918902    3.146243    0.062176   -0.190989    0.151444
   12.000000    2.907819    3.176743    2.935971    0.105845   -0.129704    0.143191
   12.100000    2.902886    2.965989    2.949081    0.043570    0.046984    0.200648
   12.200000    2.824233    2.760591    2.972669    0.007235   -0.130909    0.284919
   12.300000    2.685338    2.794219    3.040370   -0.001377   -0.234728    0.192505
   12.400000    2.832650    2.674967    2.835892   -0.032105   -0.234594   -0.046750
   12.500000    2.629823    2.545149    2.414715   -0.004164   -0.081245   -0.021713
   12.600000    2.346525    2.454062    2.312878    0.053585   -0.142860    0.139077
   12.700000    2.382709    2.203598    2.336666    0.077000   -0.030665   -0.037175
   12.800000    2.193538    2.291456    2.222034    0.029291   -0.070148    0.001479
   12.900000    2.304615    2.275018    2.255143   -0.029798   -0.071276   -0.003577
   13.000000    2.308808    2.163166    2.256490   -0.020872   -0.034061   -0.057484
   13.500000    1.962670    2.122703    2.016019   -0.057381    0.039969    0.085291
   14.000000    1.686923    1.698805    1.592954   -0.091489    0.092523   -0.092877
   14.500000    1.695688    1.583874    1.659827   -0.036552    0.120233   -0.078957
   15.000000    1.428900    1.324255    1.286225   -0.033382    0.050055   -0.189208
   15.500000    1.232884    1.160172    1.098013    0.034480    0.037601   -0.087058
   16.000000    1.170430    1.080056    1.039746   -0.118910    0.047529   -0.056078
   16.500000    1.069196    1.026442    0.951542   -0.053026    0.013708   -0.044588
   17.000000    0.892442    0.980754    0.827529   -0.062862    0.039572   -0.044267
   17.500000    0.843018    0.860384    0.803917   -0.026277    0.031637    0.000212
   18.000000    0.715556    0.712010    0.669478   -0.044057    0.014407   -0.003488
   18.500000    0.744958    0.734884    0.664067   -0.040424    0.031483   -0.023230
   19.000000    0.572171    0.615213    0.554824   -0.008913   -0.018881   -0.005556
   19.500000    0.522054    0.527318    0.508120   -0.017139    0.003796    0.000454
   20.000000    0.463993    0.441255    0.490191   -0.028330    0.014070    0.007933
   20.500000    0.446548    0.482535    0.466508   -0.003096    0.016121    0.011377
   21.000000    0.416780    0.408458    0.418786    0.001881    0.005344    0.006377
   21.500000    0.371900    0.372425    0.344791   -0.000068   -0.010258   -0.003731
   22.000000    0.318374    0.301392    0.303901   -0.002023    0.010124   -0.004788
   22.500000    0.296245    0.311584    0.301610   -0.009257   -0.006190    0.001579
   23.000000    0.263617    0.246384    0.250535    0.005961    0.004535    0.001090
```

Every transition under 30 eV was moved up by the 1.314 eV that brings the gap to HSE06's, with its dipole kept, and ε₁ was found again. That takes the mean static permittivity from 3.26 to 2.97, with principal values from 2.92 to 3.05.

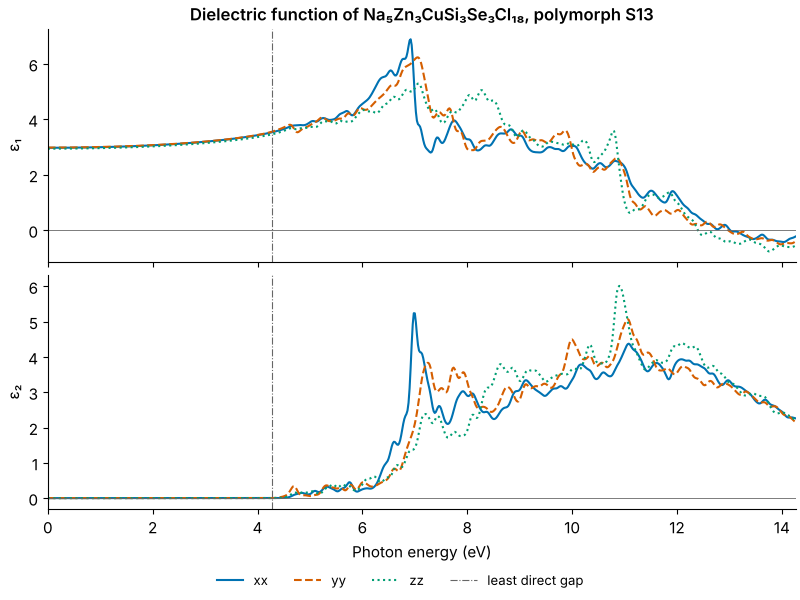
The real (top) and imaginary (bottom) diagonal parts of the dielectric tensor from independent transitions in r²SCAN+rVV10, moved up by 1.31 eV to HSE06's gap, smoothed by 0.05 eV.

The table gives the tensor that results, in the axes above, each value as a mean over 0.02 eV. The complex index is n + ik = √ε, the absorption coefficient is α = 4πk/λ, and the reflectance face on is |(√ε − 1)/(√ε + 1)|². In the table n, k and α are those of the mean of the tensor's diagonal, and R is the mean over its three principal polarisations.

| Energy (eV) | ε₁ xx | ε₁ yy | ε₁ zz | ε₁ xy | ε₁ xz | ε₁ yz | ε₂ xx | ε₂ yy | ε₂ zz | ε₂ xy | ε₂ xz | ε₂ yz | n | k | α (1/µm) | R (%) |
| --- | --- | --- | --- | --- | --- | --- | --- | --- | --- | --- | --- | --- | --- | --- | --- | --- |
| 0.0 | 2.97 | 2.98 | 2.94 | -0.04 | -0.03 | 0.04 | 0.00 | 0.00 | 0.00 | 0.00 | 0.00 | 0.00 | 1.722 | 0.000 | 0.00 | 7.0 |
| 0.5 | 2.98 | 2.99 | 2.95 | -0.05 | -0.03 | 0.04 | 0.00 | 0.00 | 0.00 | 0.00 | 0.00 | 0.00 | 1.723 | 0.000 | 0.00 | 7.1 |
| 1.0 | 2.99 | 3.00 | 2.96 | -0.05 | -0.03 | 0.04 | 0.00 | 0.00 | 0.00 | 0.00 | 0.00 | 0.00 | 1.728 | 0.000 | 0.00 | 7.1 |
| 1.5 | 3.02 | 3.03 | 2.99 | -0.05 | -0.03 | 0.04 | 0.00 | 0.00 | 0.00 | 0.00 | 0.00 | 0.00 | 1.736 | 0.000 | 0.00 | 7.2 |
| 2.0 | 3.06 | 3.07 | 3.02 | -0.05 | -0.04 | 0.04 | 0.00 | 0.00 | 0.00 | 0.00 | 0.00 | 0.00 | 1.747 | 0.000 | 0.00 | 7.4 |
| 2.5 | 3.12 | 3.12 | 3.07 | -0.06 | -0.04 | 0.04 | 0.00 | 0.00 | 0.00 | 0.00 | 0.00 | 0.00 | 1.762 | 0.000 | 0.00 | 7.6 |
| 3.0 | 3.19 | 3.20 | 3.14 | -0.07 | -0.04 | 0.05 | 0.00 | 0.00 | 0.00 | 0.00 | 0.00 | 0.00 | 1.782 | 0.000 | 0.00 | 7.9 |
| 3.3 | 3.25 | 3.25 | 3.19 | -0.07 | -0.05 | 0.05 | 0.00 | 0.00 | 0.00 | 0.00 | 0.00 | 0.00 | 1.798 | 0.000 | 0.00 | 8.1 |
| 3.4 | 3.27 | 3.27 | 3.21 | -0.07 | -0.05 | 0.05 | 0.00 | 0.00 | 0.00 | 0.00 | 0.00 | 0.00 | 1.803 | 0.000 | 0.00 | 8.2 |
| 3.5 | 3.29 | 3.30 | 3.23 | -0.08 | -0.05 | 0.05 | 0.00 | 0.00 | 0.00 | 0.00 | 0.00 | 0.00 | 1.809 | 0.000 | 0.00 | 8.3 |
| 3.6 | 3.31 | 3.32 | 3.26 | -0.08 | -0.05 | 0.05 | 0.00 | 0.00 | 0.00 | 0.00 | 0.00 | 0.00 | 1.816 | 0.000 | 0.00 | 8.4 |
| 3.7 | 3.34 | 3.34 | 3.28 | -0.08 | -0.05 | 0.05 | 0.00 | 0.00 | 0.00 | 0.00 | 0.00 | 0.00 | 1.822 | 0.000 | 0.00 | 8.5 |
| 3.8 | 3.37 | 3.37 | 3.30 | -0.09 | -0.05 | 0.05 | 0.00 | 0.00 | 0.00 | 0.00 | 0.00 | 0.00 | 1.830 | 0.000 | 0.00 | 8.6 |
| 3.9 | 3.40 | 3.40 | 3.33 | -0.09 | -0.05 | 0.05 | 0.00 | 0.00 | 0.00 | 0.00 | 0.00 | 0.00 | 1.837 | 0.000 | 0.00 | 8.7 |
| 4.0 | 3.43 | 3.43 | 3.36 | -0.09 | -0.06 | 0.05 | 0.00 | 0.00 | 0.00 | 0.00 | 0.00 | 0.00 | 1.846 | 0.000 | 0.00 | 8.8 |
| 4.1 | 3.46 | 3.47 | 3.39 | -0.10 | -0.06 | 0.04 | 0.00 | 0.00 | 0.00 | 0.00 | 0.00 | 0.00 | 1.855 | 0.000 | 0.00 | 9.0 |
| 4.2 | 3.50 | 3.51 | 3.43 | -0.10 | -0.06 | 0.04 | 0.00 | 0.00 | 0.00 | 0.00 | 0.00 | 0.00 | 1.866 | 0.000 | 0.00 | 9.1 |
| 4.3 | 3.54 | 3.57 | 3.47 | -0.11 | -0.06 | 0.03 | 0.00 | 0.00 | 0.00 | 0.00 | 0.00 | 0.00 | 1.878 | 0.000 | 0.01 | 9.3 |
| 4.4 | 3.59 | 3.63 | 3.52 | -0.11 | -0.06 | 0.02 | 0.00 | 0.02 | 0.00 | 0.00 | 0.00 | -0.01 | 1.892 | 0.002 | 0.08 | 9.5 |
| 4.5 | 3.65 | 3.70 | 3.58 | -0.12 | -0.06 | 0.01 | 0.01 | 0.05 | 0.01 | 0.01 | 0.00 | -0.02 | 1.909 | 0.006 | 0.27 | 9.8 |
| 4.6 | 3.72 | 3.81 | 3.66 | -0.16 | -0.05 | -0.02 | 0.02 | 0.12 | 0.05 | 0.02 | 0.00 | -0.06 | 1.932 | 0.016 | 0.74 | 10.1 |
| 4.7 | 3.80 | 3.68 | 3.67 | -0.21 | -0.04 | 0.07 | 0.13 | 0.59 | 0.26 | -0.14 | 0.10 | -0.33 | 1.930 | 0.084 | 4.01 | 10.2 |
| 4.8 | 3.83 | 3.61 | 3.70 | -0.10 | -0.12 | 0.16 | 0.15 | 0.05 | 0.10 | 0.00 | -0.03 | 0.00 | 1.927 | 0.027 | 1.30 | 10.0 |
| 4.9 | 3.77 | 3.70 | 3.62 | -0.14 | -0.09 | 0.06 | 0.09 | 0.08 | 0.15 | 0.02 | -0.01 | 0.00 | 1.923 | 0.028 | 1.38 | 10.0 |
| 5.0 | 3.88 | 3.77 | 3.74 | -0.21 | -0.06 | 0.11 | 0.05 | 0.03 | 0.18 | -0.01 | 0.06 | -0.02 | 1.949 | 0.022 | 1.11 | 10.4 |
| 5.1 | 3.86 | 3.89 | 3.69 | -0.20 | -0.04 | 0.09 | 0.31 | 0.14 | 0.21 | -0.07 | -0.10 | 0.01 | 1.953 | 0.056 | 2.88 | 10.4 |
| 5.2 | 4.06 | 4.10 | 3.89 | -0.22 | -0.03 | 0.02 | 0.11 | 0.08 | 0.04 | -0.03 | -0.03 | -0.01 | 2.004 | 0.019 | 1.02 | 11.2 |
| 5.3 | 4.07 | 4.00 | 3.93 | -0.39 | 0.08 | -0.04 | 0.27 | 0.33 | 0.26 | -0.14 | 0.12 | -0.16 | 2.002 | 0.071 | 3.83 | 11.2 |
| 5.4 | 4.01 | 4.02 | 4.06 | -0.05 | -0.14 | 0.10 | 0.20 | 0.17 | 0.27 | -0.07 | 0.06 | 0.00 | 2.008 | 0.054 | 2.94 | 11.3 |
| 5.5 | 3.95 | 3.91 | 3.69 | -0.13 | -0.20 | 0.13 | 0.16 | 0.16 | 0.25 | -0.05 | -0.04 | -0.06 | 1.963 | 0.049 | 2.70 | 10.6 |
| 5.6 | 4.28 | 4.02 | 4.05 | -0.29 | 0.03 | 0.12 | 0.38 | 0.37 | 0.55 | -0.21 | 0.20 | -0.28 | 2.032 | 0.107 | 6.06 | 11.7 |
| 5.7 | 4.49 | 4.27 | 4.05 | -0.28 | -0.17 | 0.11 | 0.23 | 0.06 | 0.26 | -0.05 | -0.09 | -0.05 | 2.068 | 0.045 | 2.59 | 12.1 |
| 5.8 | 3.99 | 4.07 | 3.85 | 0.16 | -0.42 | 0.39 | 0.38 | 0.47 | 0.27 | 0.01 | 0.02 | -0.18 | 1.995 | 0.094 | 5.51 | 11.1 |
| 5.9 | 4.39 | 4.38 | 4.19 | -0.17 | -0.27 | 0.32 | 0.19 | 0.19 | 0.27 | 0.03 | -0.04 | -0.08 | 2.079 | 0.052 | 3.12 | 12.3 |
| 6.0 | 4.53 | 4.32 | 4.36 | -0.10 | -0.22 | 0.17 | 0.31 | 0.63 | 0.41 | -0.10 | -0.08 | -0.03 | 2.102 | 0.107 | 6.52 | 12.7 |
| 6.1 | 4.66 | 4.28 | 4.14 | -0.19 | -0.26 | 0.36 | 0.38 | 0.49 | 0.68 | -0.08 | -0.03 | -0.22 | 2.091 | 0.123 | 7.62 | 12.6 |
| 6.2 | 4.98 | 4.53 | 4.31 | -0.24 | -0.32 | 0.44 | 0.28 | 0.34 | 0.71 | 0.02 | 0.09 | -0.20 | 2.149 | 0.103 | 6.50 | 13.4 |
| 6.3 | 5.39 | 4.74 | 4.18 | -0.27 | -0.45 | 0.56 | 0.40 | 0.33 | 0.38 | 0.02 | -0.06 | -0.06 | 2.185 | 0.085 | 5.43 | 13.8 |
| 6.4 | 5.60 | 4.87 | 4.57 | -0.38 | -0.37 | 0.64 | 0.87 | 0.39 | 0.40 | 0.20 | 0.01 | 0.05 | 2.242 | 0.123 | 7.97 | 14.7 |
| 6.5 | 5.73 | 5.11 | 4.46 | -0.45 | -0.54 | 0.74 | 0.82 | 0.46 | 0.40 | 0.14 | -0.03 | 0.03 | 2.261 | 0.124 | 8.18 | 14.9 |
| 6.6 | 5.54 | 5.19 | 4.98 | -0.86 | -0.59 | 0.78 | 1.89 | 0.97 | 0.77 | 0.07 | -0.26 | 0.31 | 2.303 | 0.262 | 17.54 | 16.0 |
| 6.7 | 5.88 | 5.37 | 4.58 | -1.00 | -0.61 | 0.63 | 1.34 | 0.63 | 0.83 | -0.10 | -0.23 | 0.21 | 2.305 | 0.203 | 13.77 | 15.6 |
| 6.8 | 6.32 | 5.92 | 5.09 | -1.14 | -0.80 | 0.95 | 2.64 | 1.28 | 0.92 | -0.35 | -0.27 | 0.33 | 2.427 | 0.332 | 22.89 | 17.7 |
| 6.9 | 7.01 | 6.00 | 4.99 | -1.66 | -1.28 | 1.03 | 1.67 | 1.71 | 1.47 | -0.93 | -0.64 | 0.68 | 2.471 | 0.327 | 22.85 | 17.9 |
| 7.0 | 2.92 | 6.21 | 5.05 | -0.66 | -0.26 | 0.96 | 7.04 | 2.00 | 1.31 | -2.03 | -1.88 | 0.90 | 2.300 | 0.750 | 53.20 | 21.1 |
| 7.1 | 4.88 | 6.53 | 5.58 | -1.10 | -0.63 | 1.33 | 4.48 | 2.89 | 2.09 | -2.31 | -1.95 | 1.72 | 2.464 | 0.639 | 46.02 | 20.1 |
| 7.2 | 3.06 | 5.70 | 4.90 | -0.07 | 0.19 | 0.26 | 3.33 | 3.45 | 2.15 | -2.30 | -1.38 | 1.52 | 2.235 | 0.665 | 48.56 | 18.6 |
| 7.3 | 2.70 | 4.31 | 4.15 | 1.21 | 0.98 | -0.77 | 3.71 | 4.64 | 2.52 | -2.97 | -1.89 | 2.08 | 2.111 | 0.858 | 63.51 | 21.6 |
| 7.4 | 3.76 | 4.19 | 4.50 | 1.14 | 0.87 | -0.68 | 2.49 | 3.23 | 2.68 | -1.73 | -1.46 | 1.40 | 2.139 | 0.655 | 49.13 | 19.6 |
| 7.5 | 2.87 | 4.23 | 3.73 | 1.82 | 1.66 | -0.96 | 2.73 | 3.32 | 2.19 | -1.42 | -0.67 | 0.89 | 2.019 | 0.681 | 51.78 | 20.2 |
| 7.6 | 3.43 | 4.28 | 4.02 | 1.85 | 1.20 | -0.62 | 2.12 | 2.80 | 1.59 | -0.57 | -0.04 | 0.44 | 2.047 | 0.530 | 40.82 | 16.6 |
| 7.7 | 3.97 | 4.81 | 4.41 | 1.72 | 0.86 | -0.37 | 2.25 | 4.01 | 1.81 | 0.32 | 0.09 | 0.55 | 2.185 | 0.616 | 48.06 | 17.2 |
| 7.8 | 4.03 | 3.60 | 4.14 | 1.65 | 0.88 | -0.18 | 3.11 | 3.55 | 1.95 | 0.01 | -0.13 | 0.27 | 2.096 | 0.684 | 54.10 | 17.7 |
| 7.9 | 3.64 | 3.76 | 4.46 | 1.04 | 0.79 | -0.24 | 3.43 | 4.03 | 1.81 | 1.09 | 0.51 | 1.01 | 2.119 | 0.730 | 58.46 | 17.7 |
| 8.0 | 3.24 | 2.80 | 4.85 | 0.17 | 0.21 | -0.67 | 2.93 | 3.34 | 1.75 | 0.38 | 0.34 | 0.75 | 2.017 | 0.663 | 53.79 | 16.6 |
| 8.1 | 3.02 | 2.86 | 4.55 | 0.53 | 0.45 | -1.04 | 3.36 | 3.17 | 2.69 | -0.06 | 0.11 | 0.74 | 2.015 | 0.763 | 62.66 | 18.0 |
| 8.2 | 2.84 | 3.18 | 4.90 | 0.61 | 0.57 | -0.63 | 2.60 | 2.40 | 2.06 | -0.05 | 0.08 | 0.37 | 1.997 | 0.589 | 48.96 | 15.2 |
| 8.3 | 2.94 | 3.19 | 5.11 | 0.74 | 0.48 | -0.79 | 2.28 | 2.65 | 2.93 | -0.22 | 0.13 | 0.39 | 2.039 | 0.642 | 54.02 | 16.1 |
| 8.4 | 2.94 | 3.15 | 4.48 | 0.63 | 0.06 | -0.98 | 2.49 | 2.46 | 3.10 | -0.24 | 0.38 | 0.16 | 1.995 | 0.672 | 57.25 | 15.7 |
| 8.5 | 3.23 | 3.61 | 4.83 | 0.95 | 0.14 | -0.84 | 2.24 | 2.46 | 3.31 | -0.11 | 0.18 | 0.02 | 2.075 | 0.645 | 55.53 | 16.1 |
| 8.6 | 3.54 | 3.76 | 4.45 | 0.76 | 0.00 | -0.70 | 2.34 | 2.56 | 3.73 | 0.17 | 0.04 | -0.11 | 2.094 | 0.686 | 59.82 | 16.5 |
| 8.7 | 3.52 | 3.77 | 3.85 | 0.83 | 0.16 | -0.69 | 2.58 | 3.08 | 3.61 | 0.16 | -0.14 | -0.11 | 2.067 | 0.747 | 65.87 | 17.1 |
| 8.8 | 3.70 | 3.27 | 3.88 | 1.00 | 0.48 | -0.63 | 2.48 | 3.17 | 3.45 | 0.24 | -0.07 | -0.04 | 2.041 | 0.743 | 66.27 | 17.0 |
| 8.9 | 3.56 | 3.09 | 3.41 | 0.64 | 0.30 | -0.66 | 2.99 | 2.75 | 3.61 | 0.61 | 0.09 | -0.09 | 1.991 | 0.783 | 70.63 | 16.6 |
| 9.0 | 3.47 | 3.59 | 3.49 | 0.73 | 0.31 | -0.69 | 2.91 | 2.60 | 3.08 | 0.50 | 0.03 | -0.20 | 2.007 | 0.713 | 65.04 | 15.9 |
| 9.1 | 3.11 | 3.43 | 3.66 | 0.51 | 0.28 | -0.41 | 3.44 | 3.44 | 3.52 | 0.82 | 0.17 | -0.57 | 2.032 | 0.853 | 78.65 | 17.8 |
| 9.2 | 2.87 | 3.24 | 3.24 | 0.25 | 0.23 | -0.40 | 3.22 | 2.94 | 3.62 | 0.66 | 0.13 | -0.47 | 1.953 | 0.834 | 77.81 | 16.9 |
| 9.3 | 2.81 | 3.25 | 3.24 | 0.21 | 0.23 | -0.29 | 2.94 | 3.07 | 3.68 | 0.60 | 0.38 | -0.42 | 1.946 | 0.830 | 78.23 | 16.7 |
| 9.4 | 2.85 | 3.39 | 3.08 | 0.12 | 0.00 | -0.22 | 2.86 | 2.98 | 3.40 | 0.38 | 0.15 | -0.46 | 1.933 | 0.796 | 75.87 | 16.2 |
| 9.5 | 3.00 | 3.17 | 3.10 | 0.11 | 0.02 | -0.05 | 2.75 | 3.15 | 3.13 | 0.41 | 0.06 | -0.29 | 1.924 | 0.783 | 75.36 | 16.0 |
| 9.6 | 3.08 | 3.28 | 3.21 | 0.14 | 0.16 | -0.09 | 2.91 | 2.96 | 3.33 | 0.32 | 0.08 | -0.16 | 1.951 | 0.786 | 76.44 | 16.3 |
| 9.7 | 2.90 | 3.56 | 3.09 | 0.29 | 0.01 | -0.28 | 2.85 | 3.28 | 3.49 | 0.32 | 0.10 | -0.06 | 1.962 | 0.817 | 80.35 | 16.9 |
| 9.8 | 2.78 | 3.24 | 2.99 | 0.17 | 0.19 | -0.27 | 3.13 | 3.30 | 3.50 | 0.48 | -0.06 | -0.16 | 1.933 | 0.857 | 85.11 | 17.1 |
| 9.9 | 3.05 | 3.54 | 3.04 | -0.13 | 0.10 | -0.15 | 3.01 | 4.21 | 3.50 | 0.41 | 0.03 | -0.25 | 2.002 | 0.892 | 89.53 | 18.3 |
| 10.0 | 2.94 | 2.64 | 3.03 | 0.16 | 0.18 | -0.21 | 3.55 | 5.27 | 4.01 | -0.04 | -0.07 | -0.04 | 2.002 | 1.068 | 108.23 | 21.1 |
| 10.1 | 3.02 | 2.40 | 3.02 | 0.09 | 0.16 | -0.22 | 3.84 | 4.45 | 3.79 | -0.01 | -0.01 | 0.07 | 1.966 | 1.024 | 104.81 | 20.2 |
| 10.2 | 2.62 | 2.58 | 3.40 | 0.39 | 0.19 | -0.34 | 3.84 | 3.97 | 3.81 | 0.26 | 0.00 | -0.30 | 1.960 | 0.988 | 102.16 | 19.6 |
| 10.3 | 2.42 | 2.57 | 3.34 | 0.17 | 0.40 | -0.51 | 3.64 | 3.84 | 4.23 | 0.47 | 0.13 | -0.19 | 1.946 | 1.003 | 104.74 | 19.7 |
| 10.4 | 2.04 | 1.86 | 2.15 | 0.00 | 0.29 | -0.14 | 3.41 | 3.67 | 3.98 | 0.49 | 0.29 | -0.17 | 1.763 | 1.045 | 110.17 | 19.1 |
| 10.5 | 2.37 | 2.24 | 2.58 | -0.09 | 0.22 | -0.21 | 3.37 | 3.73 | 3.80 | 0.29 | 0.24 | -0.25 | 1.837 | 0.989 | 105.22 | 18.6 |
| 10.6 | 2.28 | 2.05 | 2.75 | 0.09 | 0.28 | -0.36 | 3.75 | 3.94 | 3.89 | -0.04 | 0.18 | -0.21 | 1.855 | 1.040 | 111.71 | 19.7 |
| 10.7 | 2.41 | 2.49 | 3.25 | 0.42 | 0.17 | -0.39 | 3.69 | 3.90 | 4.47 | 0.07 | 0.22 | -0.41 | 1.945 | 1.033 | 112.01 | 20.2 |
| 10.8 | 2.64 | 2.51 | 4.29 | 0.43 | 0.23 | -0.69 | 3.74 | 3.88 | 4.91 | 0.65 | 0.46 | -0.12 | 2.046 | 1.021 | 111.72 | 20.7 |
| 10.9 | 2.48 | 2.51 | 1.86 | 0.30 | -0.08 | -0.35 | 3.64 | 4.33 | 5.26 | 0.57 | 0.33 | -0.52 | 1.904 | 1.158 | 127.95 | 21.9 |
| 11.0 | 2.36 | 2.14 | 1.12 | 0.26 | -0.15 | 0.02 | 4.00 | 4.70 | 5.01 | 1.00 | -0.17 | -0.83 | 1.846 | 1.237 | 137.94 | 23.0 |
| 11.1 | 1.57 | 0.96 | 0.44 | -0.45 | 0.27 | 0.35 | 4.56 | 5.25 | 4.55 | 1.31 | 0.14 | -0.57 | 1.715 | 1.396 | 157.04 | 26.0 |
| 11.2 | 1.61 | 1.26 | 0.94 | -0.59 | 0.02 | 0.15 | 4.31 | 4.63 | 4.35 | 0.58 | 0.01 | -0.67 | 1.714 | 1.292 | 146.61 | 24.1 |
| 11.3 | 1.38 | 0.77 | 1.03 | -0.71 | 0.20 | 0.46 | 4.08 | 4.17 | 3.90 | 0.42 | 0.21 | -0.41 | 1.619 | 1.251 | 143.25 | 23.4 |
| 11.4 | 1.20 | 1.15 | 1.19 | -0.63 | -0.02 | 0.28 | 3.64 | 4.18 | 3.54 | 0.09 | 0.18 | -0.32 | 1.604 | 1.180 | 136.32 | 21.7 |
| 11.5 | 1.48 | 0.61 | 1.18 | -0.41 | 0.09 | 0.55 | 3.68 | 4.13 | 3.71 | -0.18 | 0.13 | -0.12 | 1.594 | 1.204 | 140.35 | 22.5 |
| 11.6 | 1.27 | 0.47 | 1.13 | -0.23 | 0.02 | 0.23 | 3.79 | 3.62 | 3.98 | -0.23 | 0.29 | -0.01 | 1.561 | 1.217 | 143.07 | 22.6 |
| 11.7 | 1.01 | 0.62 | 1.17 | -0.07 | 0.13 | 0.23 | 3.69 | 3.70 | 3.80 | -0.31 | 0.03 | 0.02 | 1.545 | 1.206 | 143.02 | 22.2 |
| 11.8 | 0.78 | 0.79 | 1.36 | 0.31 | 0.38 | 0.30 | 3.43 | 3.69 | 3.72 | -0.24 | 0.10 | -0.09 | 1.536 | 1.176 | 140.64 | 21.7 |
| 11.9 | 1.72 | 0.65 | 1.73 | 0.36 | 0.29 | 0.34 | 3.60 | 3.58 | 4.58 | 0.17 | 0.62 | 0.26 | 1.660 | 1.180 | 142.29 | 21.9 |
| 12.0 | 1.23 | 0.76 | 0.98 | 0.10 | -0.02 | 0.18 | 3.84 | 3.47 | 4.21 | 0.24 | 0.24 | 0.17 | 1.575 | 1.220 | 148.37 | 22.4 |
| 12.1 | 1.08 | 0.63 | 0.76 | 0.05 | 0.09 | -0.02 | 3.76 | 3.74 | 4.41 | 0.19 | 0.09 | 0.20 | 1.562 | 1.271 | 155.82 | 23.6 |
| 12.2 | 1.00 | 0.50 | 0.52 | 0.37 | 0.10 | -0.18 | 3.69 | 3.54 | 4.18 | 0.29 | 0.33 | 0.26 | 1.505 | 1.263 | 156.14 | 23.6 |
| 12.3 | 0.61 | 0.19 | 0.54 | -0.18 | 0.25 | -0.18 | 3.65 | 3.36 | 4.18 | 0.42 | 0.24 | -0.23 | 1.449 | 1.287 | 160.42 | 24.3 |
| 12.4 | 0.57 | 0.29 | -0.11 | 0.12 | 0.01 | 0.02 | 3.94 | 3.44 | 4.52 | 0.35 | 0.65 | -0.04 | 1.453 | 1.364 | 171.49 | 26.0 |
| 12.5 | 0.41 | 0.14 | -0.27 | -0.05 | -0.26 | -0.14 | 3.58 | 3.05 | 3.77 | 0.45 | 0.36 | -0.23 | 1.334 | 1.299 | 164.56 | 25.1 |
| 12.6 | 0.12 | 0.30 | -0.10 | -0.12 | -0.11 | 0.07 | 3.38 | 3.37 | 3.81 | 0.43 | 0.05 | -0.05 | 1.347 | 1.307 | 166.93 | 25.2 |
| 12.7 | 0.07 | 0.00 | -0.17 | -0.26 | 0.04 | 0.12 | 3.60 | 3.25 | 3.93 | 0.30 | 0.29 | -0.09 | 1.334 | 1.347 | 173.34 | 26.4 |
| 12.8 | 0.05 | 0.30 | -0.16 | -0.30 | -0.06 | 0.06 | 3.31 | 3.20 | 3.50 | 0.36 | 0.40 | -0.08 | 1.304 | 1.279 | 165.89 | 24.7 |
| 12.9 | 0.27 | 0.10 | -0.41 | -0.34 | -0.25 | 0.00 | 3.18 | 3.32 | 3.52 | 0.22 | 0.29 | -0.13 | 1.290 | 1.295 | 169.31 | 25.4 |
| 13.0 | -0.06 | -0.03 | -0.38 | -0.35 | -0.17 | 0.00 | 3.49 | 3.26 | 3.21 | 0.20 | 0.34 | -0.22 | 1.259 | 1.319 | 173.81 | 26.3 |
| 13.1 | -0.10 | -0.16 | -0.63 | -0.34 | -0.20 | 0.00 | 3.05 | 3.03 | 3.14 | 0.14 | 0.21 | -0.11 | 1.182 | 1.302 | 172.84 | 26.8 |
| 13.2 | -0.10 | -0.14 | -0.52 | -0.30 | -0.28 | 0.02 | 3.14 | 2.92 | 3.03 | 0.04 | 0.20 | -0.10 | 1.180 | 1.283 | 171.67 | 26.3 |
| 13.3 | -0.29 | -0.08 | -0.37 | -0.36 | -0.20 | -0.01 | 3.06 | 3.21 | 2.94 | 0.11 | 0.20 | -0.14 | 1.191 | 1.290 | 173.86 | 26.3 |
| 13.4 | -0.34 | -0.27 | -0.27 | -0.24 | -0.23 | 0.08 | 3.04 | 2.98 | 2.94 | 0.03 | 0.19 | 0.02 | 1.163 | 1.284 | 174.41 | 26.5 |
| 13.5 | -0.28 | -0.37 | -0.52 | -0.19 | -0.24 | -0.05 | 2.78 | 2.81 | 3.00 | -0.08 | 0.25 | -0.08 | 1.117 | 1.280 | 175.15 | 26.9 |
| 13.6 | -0.13 | -0.25 | -0.51 | -0.17 | -0.28 | -0.09 | 2.58 | 2.64 | 2.94 | -0.03 | 0.16 | -0.21 | 1.105 | 1.232 | 169.88 | 25.7 |
| 13.7 | -0.37 | -0.47 | -0.73 | -0.23 | -0.29 | 0.18 | 2.91 | 2.76 | 2.94 | 0.06 | -0.04 | -0.32 | 1.094 | 1.311 | 182.03 | 28.3 |
| 13.8 | -0.33 | -0.34 | -0.78 | -0.07 | -0.27 | 0.15 | 2.66 | 2.59 | 2.49 | -0.02 | 0.00 | -0.09 | 1.035 | 1.246 | 174.34 | 27.5 |
| 13.9 | -0.54 | -0.52 | -0.66 | -0.10 | -0.22 | 0.12 | 2.57 | 2.60 | 2.37 | 0.04 | 0.18 | -0.13 | 1.000 | 1.255 | 176.87 | 28.2 |
| 14.0 | -0.45 | -0.59 | -0.57 | -0.20 | -0.18 | 0.21 | 2.50 | 2.30 | 2.42 | 0.08 | -0.05 | -0.07 | 0.983 | 1.225 | 173.89 | 27.7 |
| 14.1 | -0.40 | -0.48 | -0.62 | -0.23 | -0.30 | 0.14 | 2.20 | 2.30 | 2.24 | 0.02 | 0.10 | -0.07 | 0.950 | 1.183 | 169.08 | 27.0 |
| 14.2 | -0.34 | -0.51 | -0.65 | -0.23 | -0.18 | 0.11 | 2.37 | 2.27 | 2.28 | -0.02 | -0.01 | -0.09 | 0.965 | 1.196 | 172.18 | 27.2 |
| 14.5 | -0.39 | -0.53 | -0.60 | -0.31 | -0.04 | 0.11 | 2.20 | 2.11 | 2.08 | 0.01 | 0.02 | -0.07 | 0.918 | 1.161 | 170.58 | 27.1 |
| 15.0 | -0.40 | -0.39 | -0.50 | -0.19 | -0.26 | 0.21 | 1.93 | 1.90 | 1.79 | -0.18 | -0.12 | 0.06 | 0.864 | 1.085 | 164.90 | 26.5 |
| 15.5 | -0.34 | -0.50 | -0.46 | -0.03 | -0.12 | 0.07 | 1.59 | 1.65 | 1.57 | -0.03 | -0.06 | 0.03 | 0.783 | 1.022 | 160.59 | 26.0 |
| 16.0 | -0.33 | -0.38 | -0.50 | -0.05 | -0.16 | 0.02 | 1.48 | 1.33 | 1.43 | -0.05 | -0.11 | 0.04 | 0.730 | 0.968 | 156.96 | 26.0 |
| 16.5 | -0.34 | -0.29 | -0.40 | -0.05 | -0.02 | -0.01 | 1.32 | 1.26 | 1.26 | -0.08 | -0.10 | 0.10 | 0.700 | 0.913 | 152.64 | 25.0 |
| 17.0 | -0.23 | -0.25 | -0.32 | -0.07 | 0.03 | 0.04 | 1.17 | 1.18 | 1.19 | -0.06 | -0.05 | 0.03 | 0.686 | 0.860 | 148.12 | 23.5 |
| 17.5 | -0.18 | -0.19 | -0.28 | -0.02 | 0.07 | 0.02 | 1.06 | 1.05 | 0.95 | -0.05 | -0.06 | -0.01 | 0.644 | 0.795 | 140.94 | 22.8 |
| 18.0 | -0.23 | -0.14 | -0.24 | -0.02 | 0.06 | 0.04 | 1.00 | 0.93 | 0.84 | -0.09 | -0.01 | 0.00 | 0.610 | 0.759 | 138.43 | 23.1 |
| 18.5 | -0.17 | -0.22 | -0.16 | 0.01 | 0.01 | 0.01 | 0.91 | 0.92 | 0.85 | -0.05 | -0.01 | 0.06 | 0.604 | 0.741 | 138.90 | 22.7 |
| 19.0 | -0.16 | -0.14 | -0.08 | 0.01 | 0.01 | -0.04 | 0.79 | 0.80 | 0.73 | -0.01 | 0.01 | 0.02 | 0.572 | 0.675 | 130.00 | 21.8 |
| 19.5 | -0.06 | -0.08 | -0.09 | 0.02 | 0.01 | -0.03 | 0.71 | 0.69 | 0.72 | -0.02 | 0.00 | 0.02 | 0.563 | 0.630 | 124.45 | 20.7 |
| 20.0 | -0.05 | -0.01 | -0.04 | 0.01 | 0.02 | 0.00 | 0.65 | 0.66 | 0.60 | -0.02 | 0.01 | 0.00 | 0.549 | 0.578 | 117.23 | 19.7 |
| 20.5 | 0.00 | -0.02 | 0.04 | -0.01 | 0.01 | 0.02 | 0.59 | 0.57 | 0.53 | -0.02 | -0.01 | 0.02 | 0.534 | 0.525 | 109.07 | 18.8 |
| 21.0 | 0.02 | 0.01 | 0.02 | 0.01 | 0.01 | 0.01 | 0.50 | 0.49 | 0.51 | -0.02 | -0.01 | 0.00 | 0.507 | 0.493 | 104.86 | 19.3 |
| 21.5 | 0.05 | 0.06 | 0.09 | -0.01 | 0.00 | -0.01 | 0.47 | 0.47 | 0.51 | -0.02 | 0.00 | 0.02 | 0.527 | 0.459 | 100.10 | 17.2 |
| 22.0 | 0.12 | 0.09 | 0.11 | 0.01 | -0.01 | -0.02 | 0.43 | 0.43 | 0.41 | -0.02 | 0.01 | 0.01 | 0.522 | 0.409 | 91.21 | 15.9 |
| 22.5 | 0.14 | 0.13 | 0.13 | 0.01 | -0.01 | 0.01 | 0.40 | 0.38 | 0.39 | 0.00 | -0.01 | -0.01 | 0.524 | 0.374 | 85.22 | 14.9 |
| 23.0 | 0.17 | 0.18 | 0.16 | 0.00 | 0.00 | 0.01 | 0.37 | 0.32 | 0.36 | 0.01 | 0.00 | -0.02 | 0.529 | 0.332 | 77.28 | 13.5 |
| 23.5 | 0.19 | 0.19 | 0.19 | 0.01 | -0.01 | 0.01 | 0.32 | 0.31 | 0.30 | -0.01 | -0.01 | 0.01 | 0.525 | 0.297 | 70.64 | 13.0 |
| 24.0 | 0.22 | 0.22 | 0.22 | 0.01 | 0.01 | 0.00 | 0.28 | 0.29 | 0.27 | 0.00 | 0.00 | -0.01 | 0.537 | 0.261 | 63.43 | 11.6 |
| 24.5 | 0.24 | 0.25 | 0.24 | 0.01 | 0.00 | 0.01 | 0.25 | 0.26 | 0.23 | -0.01 | 0.00 | 0.00 | 0.544 | 0.226 | 56.05 | 10.6 |

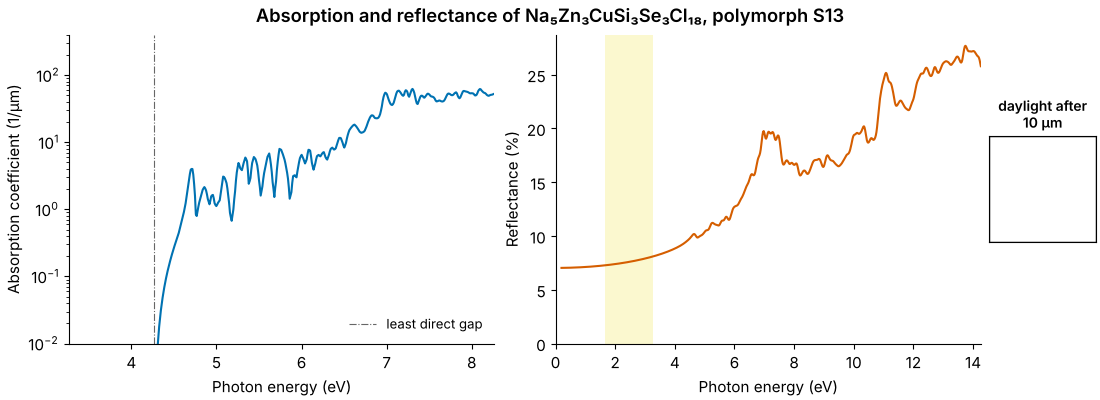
The absorption coefficient of the mean permittivity (left), and the reflectance face on as a mean over polarisations, smoothed by 0.05 eV (middle), moved up by 1.31 eV to HSE06's gap. Yellow marks the visible range. The square is the colour of daylight after 10 µm of the crystal, with no loss to reflection.

Daylight that has passed 10 µm of the crystal has the CIELAB coordinates L* 100, a* 0, b* 0, which is colourless. With no shift it has L* 100, a* 0, b* 0, which is colourless. Daylight and the eye are the CIE's standards, D65 and the observer of 1931. Excitons, which are left out, absorb below the gap, and so could colour it.

These are the most prominent peaks of the mean ε₂ between bands below 14 eV, after smoothing by 0.1 eV. The shares are those of the transitions within 0.25 eV of each, by the shells on which they start and end.

| Energy (eV) | ε₂ | Largest shares |
| --- | --- | --- |
| 7.18 | 3.12 | Se p → Si p 10%, Se p → Cl p 8% and Cl p → Cl p 8% |
| 11.00 | 4.77 | Cl p → Cl p 16% |

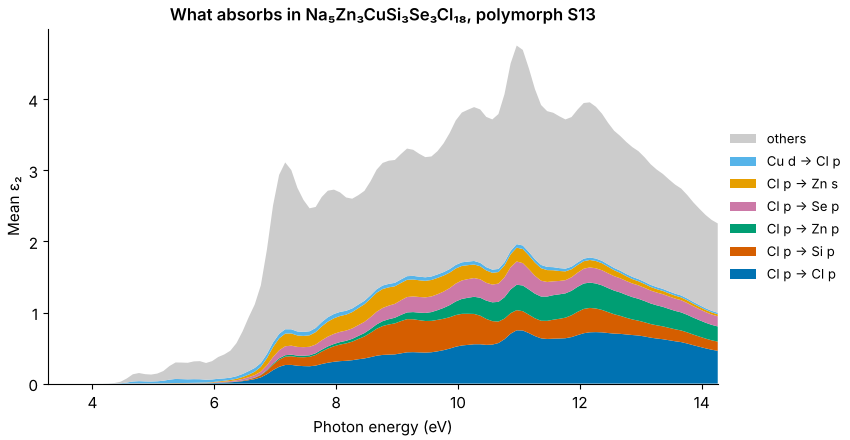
The mean ε₂, moved up by 1.31 eV to HSE06's gap, smoothed by 0.1 eV and split by the shells on which its transitions start and end. The shares are those at the coarser mesh's points, by the states' weights in the atoms' spheres.

#### Energy loss and films

A fast electron loses energy in proportion to −Im(1/ε), which peaks at a plasmon, where ε₁ passes through zero. A peak at which ε₁ stays far from zero comes from transitions between bands, and the main plasmon can lie above the range shown. Local fields, which are left out, move such peaks, and transitions above 30 eV count here only by their static part. The curve is highest near the end of its range, and isn't reliable there, since local fields can damp such a rise strongly and the calculated bands are running out.

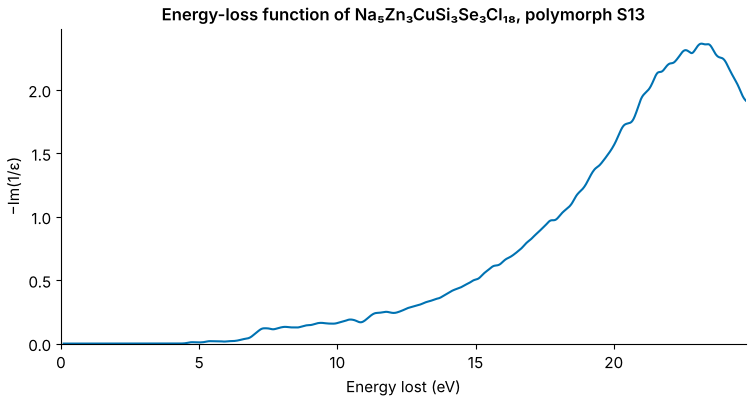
The loss function of the mean permittivity, as fast electrons would see it at small angles, moved up by 1.31 eV to HSE06's gap, smoothed by 0.1 eV.

| Peak (eV) | −Im(1/ε) | ε₁ there | ε₂ there |
| --- | --- | --- | --- |
| 23.18 | 2.36 | 0.17 | 0.34 |

A free-standing film of thickness d passes the share |(1 − r²) e^(iδ) / (1 − r² e^(2iδ))|² of the light, with r = (√ε − 1)/(√ε + 1) and δ = 2π √ε d/λ. The table gives it in %, for the mean permittivity.

| Wavelength (nm) | 50 nm | 200 nm | 1000 nm |
| --- | --- | --- | --- |
| 193 | 46.6 | 9.8 | 0.0 |
| 248 | 79.2 | 70.8 | 26.0 |
| 355 | 71.7 | 99.4 | 88.9 |
| 405 | 73.4 | 85.3 | 90.0 |
| 486 | 77.2 | 74.1 | 84.1 |
| 589 | 81.7 | 90.3 | 98.8 |
| 656 | 84.1 | 98.7 | 80.5 |
| 1064 | 92.7 | 79.2 | 85.6 |
| 1550 | 96.3 | 75.8 | 87.7 |
| 2500 | 98.5 | 84.1 | 78.0 |

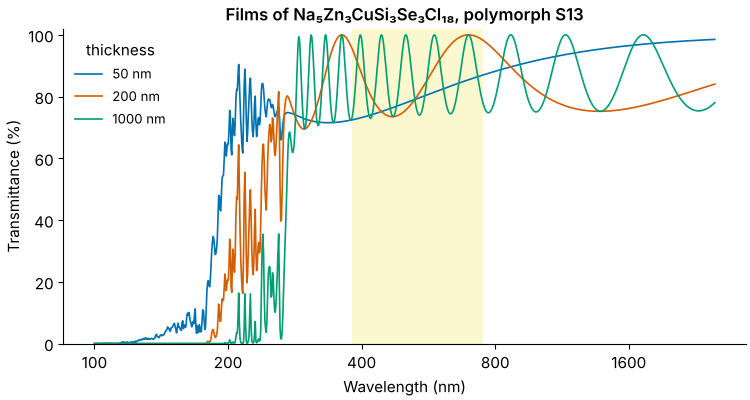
The transmittance of free-standing films of fine grains, with their interference fringes, moved up by 1.31 eV to HSE06's gap. Yellow marks the visible range.

#### Refractive index

Under the gap the principal indices are the roots of the tensor's eigenvalues, and the birefringence is the greatest less the least. The lattice's part, which lowers the index in the infrared, is left out.

| Wavelength (nm) | Least | Middle | Greatest | Mean | Birefringence |
| --- | --- | --- | --- | --- | --- |
| 355 | 1.790 | 1.793 | 1.843 | 1.809 | 0.053 |
| 405 | 1.768 | 1.772 | 1.816 | 1.785 | 0.048 |
| 486 | 1.748 | 1.752 | 1.792 | 1.764 | 0.044 |
| 589 | 1.734 | 1.738 | 1.776 | 1.750 | 0.042 |
| 656 | 1.729 | 1.733 | 1.770 | 1.744 | 0.041 |
| 1064 | 1.716 | 1.720 | 1.754 | 1.730 | 0.038 |
| 1550 | 1.712 | 1.716 | 1.749 | 1.726 | 0.037 |
| 2500 | 1.710 | 1.714 | 1.747 | 1.723 | 0.037 |
| 5000 | 1.709 | 1.713 | 1.745 | 1.722 | 0.037 |

The Abbe number is (n₅₈₉ − 1)/(n₄₈₆ − n₆₅₆) = 0.7496/0.01990 = 38. Infrared phonons and excitons, which are missing, would both lower it.

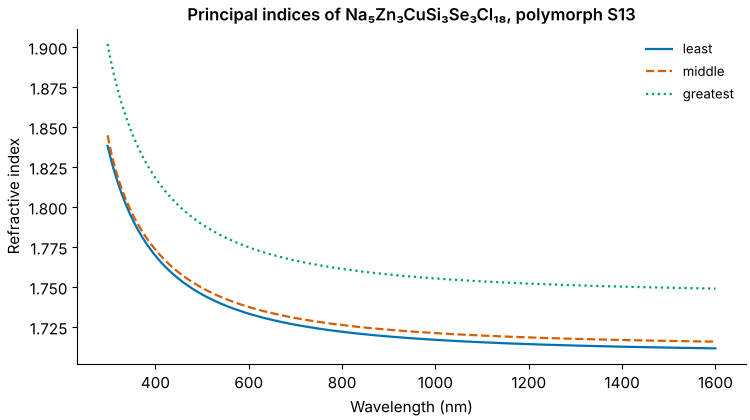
The three principal refractive indices where the crystal doesn't absorb by direct transitions, moved up by 1.31 eV to HSE06's gap. The lattice's part is left out.

Up to 3.20 eV the mean permittivity fits Sellmeier's form n² = 1.6872 + 1.2780 λ²/(λ² − 0.02428), with λ in µm, and misses by 6.7e-05 as a root mean square. From it come the group index, n − λ dn/dλ, and the dispersion of the group velocity, λ³/(2πc²) d²n/dλ². The lattice's part, which turns the dispersion negative in the infrared, is left out.

| Wavelength (nm) | Index | Group index | Dispersion (fs²/mm) |
| --- | --- | --- | --- |
| 405 | 1.785 | 1.931 | 378 |
| 486 | 1.764 | 1.857 | 271 |
| 589 | 1.750 | 1.809 | 201 |
| 656 | 1.744 | 1.790 | 173 |
| 1064 | 1.730 | 1.747 | 96 |
| 1550 | 1.726 | 1.733 | 64 |
| 2500 | 1.723 | 1.726 | 39 |

#### Excitons

The band structure's run gave the edges' curvatures along x, y and z, as inverse masses in units of the free electron's: 0.031, 0.115, 0.073 for holes and 2.037, 2.257, 2.016 for electrons. Their means are 0.073 and 2.103, so the reduced mass is μ = 1/(0.073 + 2.103) = 0.459. With the electronic permittivity ε = 2.97, the hydrogen model binds an exciton by 13.606 eV × μ/ε² = 711 meV, at a radius of 0.529 Å × ε/μ = 3.4 Å. That radius is under 8 Å, the least at which the model is trusted here, so the number only says that the exciton is tightly bound.

#### Error bars

Each value was found again from the coarser mesh's spectrum, and with the gap raised by its own error bar. Its error bar is the root of the sum of the two changes' squares. That covers the sampling of the Brillouin zone alone. The last column has each value with r²SCAN+rVV10's own gap, and so shows how much it hangs on the functional. Neither covers excitons, local fields or the lattice's motion.

|  | Finer mesh | Coarser mesh | Gap raised by its error bar | ± | With no shift |
| --- | --- | --- | --- | --- | --- |
| Mean electronic permittivity after the shift | 2.965 | 2.964 | 2.959 | 0.006 | 3.257 |
| Least principal permittivity | 2.918 | 2.917 | 2.912 | 0.006 | 3.196 |
| Greatest principal permittivity | 3.045 | 3.043 | 3.039 | 0.007 | 3.363 |
| Mean index at 589 nm | 1.7496 | 1.7492 | 1.7476 | 0.0021 | 1.8508 |
| Birefringence at 589 nm without local fields | 0.0417 | 0.0415 | 0.0415 | 0.0004 | 0.0553 |
| Abbe number | 37.7 | 37.7 | 38.0 | 0.3 | 23.5 |
| Energy at which absorption first reaches 1 per µm (eV) | 4.624 | 4.614 | 4.655 | 0.033 | 3.333 |
| Absorption 0.5 eV above the least direct gap (1/µm) | 0.78 | 0.99 | 0.83 | 0.21 | 0.54 |
| Absorption 1 eV above the least direct gap (1/µm) | 4.67 | 4.08 | 4.61 | 0.60 | 3.45 |
| Reflectance at 589 nm (%) | 7.43 | 7.43 | 7.40 | 0.03 | 8.91 |

The error bar of HSE06's gaps is the 0.0313 eV between its two meshes, and covers the mesh alone.

#### Limits

The shift rests on HSE06. Another hybrid can give another gap, which the error bars don't cover.

The exciton's radius is too small for the hydrogen model, so its binding is only a rough size.

Local fields differ between the axes, so they can change the birefringence by far more than its error bar here. A self-consistent response to a field includes them, and this spectrum doesn't.



Further known sources of error: the limited number of empty bands.

## Carrier masses of Na5Zn3CuSi3Se3Cl18 (S13)

The bands are VASP's, in r²SCAN, with a Hubbard U where the polymorph has one.

The values are those of state S13, which stands for the polymorph.

### The bands

The cell, in Å, is the one relaxed in r²SCAN+rVV10, with 33 atoms. Tensors below are in its Cartesian frame, directions in square brackets are the nearest short multiples of its vectors, within 8°, and k-points are fractions of its reciprocal vectors.

```
    9.4437    -0.0206    -0.0157
    4.3844     9.1829     0.0104
    1.1318     3.9052     9.6864
```

The density was found in r²SCAN without spin–orbit coupling, in VASP, with plane waves to 500 eV on a 3×3×3 mesh. rVV10, which serves the forces, is left out.

VASP printed these iterations, with the energy, its change and the residuals:

```
       N       E                     dE             d eps       ncg     rms          rms(c)
DAV:   1    -0.279779407192E+03   -0.27978E+03   -0.55869E+00  5992   0.124E+01    0.443E+00
DAV:   2    -0.279699870260E+03    0.79537E-01   -0.67804E-01  7144   0.114E+01    0.300E+00
DAV:   3    -0.279701136950E+03   -0.12667E-02   -0.12372E-01  7408   0.336E+00    0.148E+00
DAV:   4    -0.279699727716E+03    0.14092E-02   -0.48569E-02  7504   0.150E+00    0.364E-01
DAV:   5    -0.279698939764E+03    0.78795E-03   -0.64313E-03  7392   0.766E-01    0.184E-01
DAV:   6    -0.279698694546E+03    0.24522E-03   -0.97085E-04  6432   0.227E-01    0.877E-02
DAV:   7    -0.279698574986E+03    0.11956E-03   -0.30837E-04  4216   0.845E-02    0.392E-02
DAV:   8    -0.279698547417E+03    0.27569E-04   -0.73712E-05  3000   0.843E-02    0.941E-03
DAV:   9    -0.279698522570E+03    0.24847E-04   -0.33402E-05  2800   0.101E-01    0.542E-03
DAV:  10    -0.279698516439E+03    0.61312E-05   -0.27761E-05  2800   0.555E-02
   1 F= -.27969852E+03 E0= -.27969852E+03  d E =-.200007E-20
```

Transport needs the bands' slopes within a few kT of each edge, which a uniform mesh smooths over where a valley is narrow. So the levels were found on a 6×6×4 mesh, and its spacing was then halved, up to three times, wherever a band bends sharply near an edge. That gave 119 distinct k-points, 76 of them on the uniform mesh. 5 valence and 7 conduction bands come within 1.2 eV of the edges, and BoltzTraP2 fitted each by a Fourier series that reaches 94 Å in real space. The density, the levels and the fit took 2676 s on 16 CPUs (AMD EPYC).

These are the levels in eV that VASP returned at those k-points, beginning with the nearest to either edge. V1 is the highest valence level and C1 the lowest conduction level.

| k | V3 | V2 | V1 | C1 | C2 | C3 |
| --- | --- | --- | --- | --- | --- | --- |
| (0, 0, 0) | 1.2164 | 1.5843 | 1.7590 | 4.7540 | 5.1957 | 5.3553 |
| (0.167, 0, 0) | 1.2167 | 1.5835 | 1.7590 | 4.8625 | 5.1891 | 5.3414 |
| (0.333, 0, 0) | 1.2171 | 1.5818 | 1.7590 | 5.0905 | 5.2052 | 5.3113 |
| (0.5, 0, 0) | 1.2172 | 1.5810 | 1.7590 | 5.1529 | 5.2840 | 5.3176 |
| (0.083, 0, 0) | 1.2165 | 1.5841 | 1.7590 | 4.7825 | 5.1936 | 5.3515 |
| (0.25, 0, 0) | 1.2169 | 1.5827 | 1.7590 | 4.9769 | 5.1881 | 5.3269 |
| (0.167, 0.083, 0.125) | 1.2161 | 1.5802 | 1.7582 | 4.8626 | 5.1998 | 5.3557 |
| (0.25, 0.083, 0.125) | 1.2163 | 1.5794 | 1.7582 | 4.9569 | 5.1974 | 5.3455 |
| (0, 0.083, 0.125) | 1.2164 | 1.5811 | 1.7581 | 4.8044 | 5.1968 | 5.3576 |
| (0.083, 0.083, 0.125) | 1.2162 | 1.5808 | 1.7581 | 4.8076 | 5.2004 | 5.3603 |
| (0.083, −0.083, −0.125) | 1.2167 | 1.5811 | 1.7581 | 4.8544 | 5.1906 | 5.3473 |
| (0.167, −0.083, −0.125) | 1.2171 | 1.5805 | 1.7581 | 4.9478 | 5.1871 | 5.3320 |
| (0.167, 0, −0.125) | 1.2175 | 1.5796 | 1.7574 | 4.9048 | 5.1917 | 5.3364 |
| (0.25, 0, −0.125) | 1.2177 | 1.5787 | 1.7574 | 5.0126 | 5.1948 | 5.3190 |
| (0, 0, 0.125) | 1.2168 | 1.5801 | 1.7573 | 4.8012 | 5.1985 | 5.3600 |
| (0.083, 0, −0.125) | 1.2172 | 1.5801 | 1.7573 | 4.8285 | 5.1953 | 5.3511 |
| (0.083, 0, 0.125) | 1.2167 | 1.5798 | 1.7572 | 4.8281 | 5.1978 | 5.3615 |
| (0.167, 0, 0.125) | 1.2166 | 1.5791 | 1.7572 | 4.9032 | 5.1939 | 5.3560 |
| (0.25, 0.083, 0) | 1.2169 | 1.5832 | 1.7572 | 4.9433 | 5.1964 | 5.3319 |
| (0.167, 0.083, 0) | 1.2166 | 1.5840 | 1.7571 | 4.8449 | 5.1982 | 5.3456 |
| (0, 0.083, 0) | 1.2163 | 1.5847 | 1.7570 | 4.7847 | 5.1978 | 5.3565 |
| (0.083, 0.083, 0) | 1.2164 | 1.5845 | 1.7570 | 4.7880 | 5.2000 | 5.3544 |
| (0.083, −0.083, 0) | 1.2164 | 1.5845 | 1.7570 | 4.8361 | 5.1920 | 5.3511 |
| (0.167, −0.083, 0) | 1.2166 | 1.5839 | 1.7570 | 4.9318 | 5.1867 | 5.3399 |
| (0.5, 0.167, 0.25) | 1.2161 | 1.5713 | 1.7562 | 5.1570 | 5.3042 | 5.3333 |
| (0.333, 0.167, 0.25) | 1.2156 | 1.5719 | 1.7561 | 5.0834 | 5.2215 | 5.3597 |
| (0.333, −0.167, −0.25) | 1.2170 | 1.5719 | 1.7560 | 5.1502 | 5.3069 | 5.3469 |
| (0.167, 0.167, 0.25) | 1.2156 | 1.5731 | 1.7558 | 4.9439 | 5.2156 | 5.3752 |
| (0.167, −0.167, −0.25) | 1.2175 | 1.5734 | 1.7557 | 5.0783 | 5.2122 | 5.3281 |
| (0, 0.167, 0.25) | 1.2166 | 1.5739 | 1.7556 | 4.9382 | 5.2032 | 5.3623 |
| (0.083, −0.167, −0.125) | 1.2162 | 1.5827 | 1.7554 | 4.9320 | 5.1928 | 5.3457 |
| (0.167, 0.167, 0.125) | 1.2156 | 1.5819 | 1.7554 | 4.8747 | 5.2108 | 5.3573 |
| (0, 0.167, 0.125) | 1.2158 | 1.5829 | 1.7553 | 4.8644 | 5.2000 | 5.3569 |
| (0.083, 0.167, 0.125) | 1.2156 | 1.5825 | 1.7553 | 4.8443 | 5.2073 | 5.3610 |
| (0.083, 0.083, −0.125) | 1.2174 | 1.5800 | 1.7532 | 4.8584 | 5.2047 | 5.3565 |
| (0.167, 0.083, −0.125) | 1.2177 | 1.5795 | 1.7532 | 4.9120 | 5.2029 | 5.3435 |
| (0.167, 0, −0.25) | 1.2185 | 1.5697 | 1.7531 | 5.0144 | 5.2047 | 5.3315 |
| (0.333, 0, −0.25) | 1.2181 | 1.5679 | 1.7531 | 5.1447 | 5.2775 | 5.3083 |
| (0, 0.083, −0.125) | 1.2171 | 1.5800 | 1.7531 | 4.8545 | 5.2041 | 5.3636 |
| (0.083, −0.083, 0.125) | 1.2169 | 1.5797 | 1.7531 | 4.9010 | 5.1997 | 5.3638 |
| (0, 0, 0.25) | 1.2179 | 1.5703 | 1.7530 | 4.9237 | 5.2074 | 5.3655 |
| (0.5, 0, 0.25) | 1.2175 | 1.5668 | 1.7530 | 5.1601 | 5.3053 | 5.3685 |
| (0.167, 0, 0.25) | 1.2173 | 1.5693 | 1.7529 | 5.0019 | 5.2073 | 5.3775 |
| (0.333, 0, 0.25) | 1.2172 | 1.5677 | 1.7529 | 5.1376 | 5.2411 | 5.3573 |
| (0.5, 0.167, 0) | 1.2169 | 1.5826 | 1.7525 | 5.1598 | 5.2869 | 5.3178 |
| (0.333, −0.167, 0) | 1.2167 | 1.5833 | 1.7524 | 5.1481 | 5.2915 | 5.3205 |
| (0.333, 0.167, 0) | 1.2169 | 1.5835 | 1.7522 | 5.0540 | 5.2163 | 5.3245 |
| (0.167, −0.167, 0) | 1.2163 | 1.5849 | 1.7520 | 5.0350 | 5.1960 | 5.3404 |
| (0.25, 0.167, 0) | 1.2167 | 1.5843 | 1.7519 | 4.9566 | 5.2117 | 5.3397 |
| (0.083, −0.167, 0) | 1.2162 | 1.5855 | 1.7518 | 4.9377 | 5.1968 | 5.3521 |
| (0, 0.167, 0) | 1.2161 | 1.5858 | 1.7517 | 4.8704 | 5.2043 | 5.3589 |
| (0.167, 0.167, 0) | 1.2165 | 1.5851 | 1.7517 | 4.8819 | 5.2122 | 5.3517 |
| (0.083, 0.167, 0) | 1.2162 | 1.5856 | 1.7516 | 4.8505 | 5.2104 | 5.3587 |
| (0.333, −0.333, −0.25) | 1.2161 | 1.5775 | 1.7502 | 5.1639 | 5.3178 | 5.3795 |
| (0.5, 0.333, 0.25) | 1.2150 | 1.5770 | 1.7501 | 5.1618 | 5.3071 | 5.3423 |
| (0.25, 0.25, 0.125) | 1.2153 | 1.5832 | 1.7501 | 4.9837 | 5.2297 | 5.3520 |
| (0, 0.25, 0.125) | 1.2154 | 1.5848 | 1.7499 | 4.9685 | 5.2104 | 5.3573 |
| (0.167, 0.25, 0.125) | 1.2151 | 1.5839 | 1.7498 | 4.9363 | 5.2265 | 5.3602 |
| (0.083, 0.25, 0.125) | 1.2151 | 1.5844 | 1.7497 | 4.9301 | 5.2192 | 5.3626 |
| (0.167, −0.333, −0.25) | 1.2168 | 1.5785 | 1.7495 | 5.1480 | 5.3245 | 5.3510 |
| (0.333, 0.333, 0.25) | 1.2143 | 1.5772 | 1.7492 | 5.1009 | 5.2672 | 5.3589 |
| (0.5, 0.5, 0.5) | 1.2139 | 1.5691 | 1.7492 | 5.1677 | 5.3395 | 5.3834 |
| (0.333, 0.5, 0.5) | 1.2145 | 1.5692 | 1.7489 | 5.1607 | 5.3432 | 5.3979 |
| (0, 0.333, 0.25) | 1.2159 | 1.5788 | 1.7486 | 5.0959 | 5.2453 | 5.3631 |
| (0.333, 0.333, 0.5) | 1.2150 | 1.5660 | 1.7486 | 5.1549 | 5.2980 | 5.4248 |
| (0.167, 0.333, 0.25) | 1.2145 | 1.5780 | 1.7485 | 5.0463 | 5.2506 | 5.3738 |
| (0.5, 0.333, 0.5) | 1.2146 | 1.5652 | 1.7485 | 5.1698 | 5.3206 | 5.4066 |
| (0.167, 0.333, 0.5) | 1.2165 | 1.5667 | 1.7483 | 5.1381 | 5.3019 | 5.4160 |
| (0.167, 0.5, 0.5) | 1.2163 | 1.5696 | 1.7483 | 5.1531 | 5.3518 | 5.4147 |
| (0.333, −0.333, 0.5) | 1.2154 | 1.5649 | 1.7480 | 5.1633 | 5.3626 | 5.3859 |
| (0, 0.5, 0.5) | 1.2174 | 1.5700 | 1.7479 | 5.1506 | 5.3670 | 5.4163 |
| (0, 0.333, 0.5) | 1.2177 | 1.5668 | 1.7478 | 5.1436 | 5.3399 | 5.3875 |
| (0.167, −0.333, 0.5) | 1.2171 | 1.5659 | 1.7477 | 5.1534 | 5.3565 | 5.4040 |
| (0.167, 0.167, 0.5) | 1.2177 | 1.5600 | 1.7475 | 5.1256 | 5.2687 | 5.3868 |
| (0.333, 0.167, 0.5) | 1.2168 | 1.5585 | 1.7475 | 5.1598 | 5.2717 | 5.4196 |
| (0, 0.167, 0.5) | 1.2186 | 1.5604 | 1.7473 | 5.1262 | 5.2830 | 5.3504 |
| (0.5, 0.167, 0.5) | 1.2166 | 1.5571 | 1.7473 | 5.1691 | 5.3124 | 5.3970 |
| (0.167, −0.167, 0.5) | 1.2184 | 1.5592 | 1.7472 | 5.1480 | 5.3104 | 5.3745 |
| (0.25, 0.167, −0.125) | 1.2179 | 1.5796 | 1.7472 | 5.0325 | 5.2211 | 5.3364 |
| (0.333, −0.167, 0.5) | 1.2173 | 1.5574 | 1.7471 | 5.1613 | 5.3217 | 5.3973 |
| (0.167, 0.167, −0.125) | 1.2177 | 1.5804 | 1.7471 | 4.9655 | 5.2188 | 5.3510 |
| (0, 0.167, −0.125) | 1.2171 | 1.5809 | 1.7470 | 4.9514 | 5.2138 | 5.3665 |
| (0.083, 0.167, −0.125) | 1.2174 | 1.5808 | 1.7470 | 4.9356 | 5.2178 | 5.3615 |
| (0, 0, 0.5) | 1.2192 | 1.5571 | 1.7469 | 5.1191 | 5.2603 | 5.3311 |
| (0.167, 0, 0.5) | 1.2188 | 1.5562 | 1.7469 | 5.1370 | 5.2722 | 5.3578 |
| (0.333, 0, 0.5) | 1.2181 | 1.5542 | 1.7469 | 5.1635 | 5.2799 | 5.4076 |
| (0.5, 0, 0.5) | 1.2179 | 1.5530 | 1.7469 | 5.1661 | 5.3099 | 5.3877 |
| (0, 0.25, 0) | 1.2158 | 1.5871 | 1.7450 | 4.9915 | 5.2171 | 5.3602 |
| (0.25, 0.25, 0) | 1.2165 | 1.5857 | 1.7448 | 5.0110 | 5.2322 | 5.3485 |
| (0.083, 0.25, 0) | 1.2159 | 1.5869 | 1.7447 | 4.9554 | 5.2247 | 5.3621 |
| (0.167, 0.25, 0) | 1.2162 | 1.5864 | 1.7447 | 4.9631 | 5.2300 | 5.3576 |
| (0.333, 0.167, −0.25) | 1.2180 | 1.5693 | 1.7440 | 5.1601 | 5.2812 | 5.3326 |
| (0.5, 0.167, −0.25) | 1.2172 | 1.5679 | 1.7440 | 5.1752 | 5.2980 | 5.4085 |
| (0, 0.167, −0.25) | 1.2182 | 1.5715 | 1.7439 | 5.0633 | 5.2346 | 5.3687 |
| (0.167, 0.167, −0.25) | 1.2186 | 1.5711 | 1.7439 | 5.0825 | 5.2380 | 5.3440 |
| (0.333, −0.167, 0.25) | 1.2172 | 1.5685 | 1.7439 | 5.1609 | 5.3248 | 5.3702 |
| (0.167, −0.167, 0.25) | 1.2176 | 1.5703 | 1.7438 | 5.1331 | 5.2508 | 5.3775 |
| (0.167, 0.5, −0.25) | 1.2169 | 1.5800 | 1.7412 | 5.1663 | 5.3348 | 5.4103 |
| (0.333, 0.5, −0.25) | 1.2162 | 1.5791 | 1.7412 | 5.1764 | 5.3163 | 5.4214 |
| (0, 0.5, 0.25) | 1.2163 | 1.5800 | 1.7403 | 5.1615 | 5.3548 | 5.3977 |
| (0.5, 0.5, 0.25) | 1.2150 | 1.5781 | 1.7403 | 5.1769 | 5.3134 | 5.4183 |
| (0.167, −0.333, 0) | 1.2156 | 1.5876 | 1.7395 | 5.1565 | 5.3181 | 5.3542 |
| (0.333, −0.333, 0) | 1.2159 | 1.5861 | 1.7395 | 5.1716 | 5.3118 | 5.3971 |
| (0.167, 0.5, 0.25) | 1.2149 | 1.5789 | 1.7394 | 5.1528 | 5.3459 | 5.3963 |
| (0.333, 0.5, 0.25) | 1.2143 | 1.5779 | 1.7394 | 5.1587 | 5.3324 | 5.4023 |
| (0.5, 0.333, 0) | 1.2164 | 1.5855 | 1.7389 | 5.1776 | 5.2963 | 5.3678 |
| (0, 0.333, 0) | 1.2155 | 1.5884 | 1.7388 | 5.1063 | 5.2500 | 5.3604 |
| (0.167, 0.333, 0) | 1.2158 | 1.5876 | 1.7382 | 5.0627 | 5.2546 | 5.3628 |
| (0.167, 0.333, −0.25) | 1.2177 | 1.5762 | 1.7382 | 5.1585 | 5.3094 | 5.3760 |
| (0.333, 0.333, 0) | 1.2164 | 1.5862 | 1.7382 | 5.1264 | 5.2654 | 5.3547 |
| (0, 0.333, −0.25) | 1.2173 | 1.5764 | 1.7381 | 5.1574 | 5.3302 | 5.3774 |
| (0.333, 0.333, −0.25) | 1.2170 | 1.5748 | 1.7378 | 5.1783 | 5.3019 | 5.4053 |
| (0.167, −0.333, 0.25) | 1.2163 | 1.5750 | 1.7376 | 5.1643 | 5.3608 | 5.3895 |
| (0.5, 0.333, −0.25) | 1.2159 | 1.5734 | 1.7374 | 5.1865 | 5.3052 | 5.4428 |
| (0.333, −0.333, 0.25) | 1.2155 | 1.5734 | 1.7373 | 5.1734 | 5.3393 | 5.4322 |
| (0, 0.5, 0) | 1.2151 | 1.5895 | 1.7332 | 5.1679 | 5.3342 | 5.3905 |
| (0.167, 0.5, 0) | 1.2153 | 1.5888 | 1.7329 | 5.1646 | 5.3215 | 5.4034 |
| (0.333, 0.5, 0) | 1.2158 | 1.5873 | 1.7322 | 5.1775 | 5.3046 | 5.4294 |
| (0.5, 0.5, 0) | 1.2161 | 1.5867 | 1.7319 | 5.1892 | 5.2974 | 5.4491 |

BoltzTraP2 returned 1.7590 eV for the valence band's top and 4.7540 eV for the conduction band's bottom. Their difference is a gap of 2.995 eV, against 2.953 eV in the run that relaxed the cell, which had rVV10 and other settings. A semilocal gap is too narrow, and a hybrid functional widens it by mixing in exact exchange. In separate runs in our DFT code, the dielectric-dependent hybrid of r²SCAN made this state's gap 3.151 eV wider than r²SCAN did, so for transport the two sides were moved that much further apart. That matters only for carriers that heat excites across it, and leaves the masses as they are.

A series can swing between its points, so 32 further k-points beside the edges were calculated and kept out of the fit:

| k | V1 calculated | V1 fitted | C1 calculated | C1 fitted |
| --- | --- | --- | --- | --- |
| (−0.012, −0.007, 0.007) | 1.7590 | 1.7590 | 4.7548 | 4.7548 |
| (−0.009, 0.019, −0.039) | 1.7585 | 1.7585 | 4.7633 | 4.7634 |
| (0.032, −0.047, −0.024) | 1.7586 | 1.7586 | 4.7723 | 4.7721 |
| (0.059, 0.038, −0.102) | 1.7565 | 1.7565 | 4.8079 | 4.8078 |
| (−0.012, −0.007, 0.257) | 1.7524 | 1.7524 | 4.9364 | 4.9368 |
| (−0.009, 0.019, 0.211) | 1.7553 | 1.7553 | 4.8735 | 4.8734 |
| (0.032, −0.047, 0.226) | 1.7515 | 1.7515 | 4.9320 | 4.9325 |
| (0.059, 0.038, 0.148) | 1.7577 | 1.7576 | 4.8170 | 4.8169 |
| (−0.012, 0.159, 0.007) | 1.7525 | 1.7525 | 4.8654 | 4.8654 |
| (−0.009, 0.185, −0.039) | 1.7487 | 1.7487 | 4.9201 | 4.9200 |
| (0.032, 0.12, −0.024) | 1.7542 | 1.7542 | 4.8156 | 4.8158 |
| (0.059, 0.205, −0.102) | 1.7448 | 1.7448 | 4.9640 | 4.9638 |
| (−0.012, 0.159, 0.257) | 1.7556 | 1.7556 | 4.9460 | 4.9459 |
| (−0.009, 0.185, 0.211) | 1.7553 | 1.7553 | 4.9286 | 4.9307 |
| (0.032, 0.12, 0.226) | 1.7565 | 1.7565 | 4.8831 | 4.8827 |
| (0.059, 0.205, 0.148) | 1.7536 | 1.7536 | 4.8876 | 4.8882 |
| (0.155, −0.007, 0.007) | 1.7590 | 1.7590 | 4.8527 | 4.8528 |
| (0.158, 0.019, −0.039) | 1.7586 | 1.7586 | 4.8499 | 4.8495 |
| (0.199, −0.047, −0.024) | 1.7586 | 1.7586 | 4.9384 | 4.9375 |
| (0.226, 0.038, −0.102) | 1.7566 | 1.7566 | 4.9568 | 4.9574 |
| (0.155, 0.159, 0.007) | 1.7525 | 1.7525 | 4.8664 | 4.8665 |
| (0.158, 0.185, −0.039) | 1.7487 | 1.7487 | 4.9124 | 4.9120 |
| (0.199, 0.12, −0.024) | 1.7544 | 1.7544 | 4.8928 | 4.8925 |
| (0.226, 0.205, −0.102) | 1.7449 | 1.7449 | 5.0190 | 5.0186 |
| (0.322, −0.007, 0.007) | 1.7590 | 1.7589 | 5.0809 | 5.0811 |
| (0.325, 0.019, −0.039) | 1.7586 | 1.7586 | 5.0750 | 5.0742 |
| (0.365, −0.047, −0.024) | 1.7586 | 1.7586 | 5.1325 | 5.1308 |
| (0.392, 0.038, −0.102) | 1.7566 | 1.7566 | 5.1388 | 5.1348 |
| (0.488, −0.007, 0.007) | 1.7589 | 1.7590 | 5.1528 | 5.1529 |
| (0.491, 0.019, −0.039) | 1.7585 | 1.7585 | 5.1534 | 5.1540 |
| (−0.468, −0.047, −0.024) | 1.7587 | 1.7587 | 5.1508 | 5.1510 |
| (−0.441, 0.038, −0.102) | 1.7565 | 1.7565 | 5.1528 | 5.1551 |

Over all the bands, weighted by how near each level is to its edge, the root mean square miss is 0.3 meV. The series doesn't overshoot the calculated edges.

### Valleys and band edges

A valley is a minimum of a band's distance from the gap. Minima with a barrier of under 15 meV between them count as one valley, which is placed at a point of symmetry if it holds one, and its depth is that of its lowest point. These lie within 0.3 eV of their edge. Copies are those that symmetry makes, less any that are joined in that way, and more copies or bands hold more carriers at the same energy.

| Carriers | k | Depth (eV) | Copies | Bands |
| --- | --- | --- | --- | --- |
| holes | (0, 0, 0) | 0.000 | 1 | 1 |
| holes | (0, 0.5, 0) | 0.170 | 1 | 1 |
| electrons | (0, 0, 0) | 0.000 | 1 | 1 |

The highest valence band is 0.03 eV wide among the calculated points, and the lowest conduction band 0.44 eV.

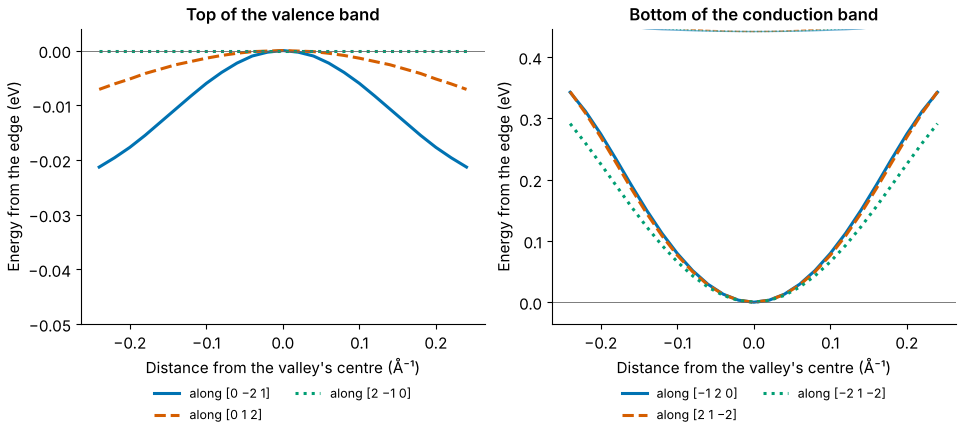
The interpolated bands of Na5Zn3CuSi3Se3Cl18 (S13) near each edge, in r²SCAN, along the three principal axes of that side's conductivity. Thick lines are the band at the edge, and thin ones any of the next three that come into view. The two panels have their own scales.

The band at the holes' edge, in eV from that edge, through k = (0, 0, 0):

| Distance (Å⁻¹) | Along [0 −2 1] | Along [0 1 2] | Along [2 −1 0] |
| --- | --- | --- | --- |
| −0.24 | −0.0213 | −0.0071 | 0.0000 |
| −0.22 | −0.0196 | −0.0061 | 0.0000 |
| −0.20 | −0.0177 | −0.0052 | 0.0000 |
| −0.18 | −0.0155 | −0.0042 | 0.0000 |
| −0.16 | −0.0131 | −0.0034 | 0.0000 |
| −0.14 | −0.0107 | −0.0026 | 0.0000 |
| −0.12 | −0.0083 | −0.0020 | 0.0000 |
| −0.10 | −0.0060 | −0.0014 | 0.0000 |
| −0.08 | −0.0040 | −0.0009 | 0.0000 |
| −0.06 | −0.0023 | −0.0005 | 0.0000 |
| −0.04 | −0.0010 | −0.0002 | 0.0000 |
| −0.02 | −0.0003 | −0.0001 | 0.0000 |
| 0.00 | 0.0000 | 0.0000 | 0.0000 |
| 0.02 | −0.0003 | −0.0001 | 0.0000 |
| 0.04 | −0.0010 | −0.0002 | 0.0000 |
| 0.06 | −0.0023 | −0.0005 | 0.0000 |
| 0.08 | −0.0040 | −0.0009 | 0.0000 |
| 0.10 | −0.0060 | −0.0014 | 0.0000 |
| 0.12 | −0.0083 | −0.0020 | 0.0000 |
| 0.14 | −0.0107 | −0.0026 | 0.0000 |
| 0.16 | −0.0131 | −0.0034 | 0.0000 |
| 0.18 | −0.0155 | −0.0042 | 0.0000 |
| 0.20 | −0.0177 | −0.0052 | 0.0000 |
| 0.22 | −0.0196 | −0.0061 | 0.0000 |
| 0.24 | −0.0213 | −0.0071 | 0.0000 |

Its rise is its mean move away from the gap at ±0.04 Å⁻¹, and a parabola has m/mₑ = 3.81 eV Å² × k² over that rise. These masses are the fitted series' at this one point, and the next section's average over all the warm carriers.

| Along | Rise (meV) | Mass (mₑ) |
| --- | --- | --- |
| [0 −2 1] | 1.00 | 6.1 |
| [0 1 2] | 0.20 | flat |
| [2 −1 0] | 0.00 | flat |

The band at the electrons' edge, in eV from that edge, through k = (0, 0, 0):

| Distance (Å⁻¹) | Along [−1 2 0] | Along [2 1 −2] | Along [−2 1 −2] |
| --- | --- | --- | --- |
| −0.24 | 0.3426 | 0.3434 | 0.2914 |
| −0.22 | 0.3116 | 0.3087 | 0.2596 |
| −0.20 | 0.2745 | 0.2695 | 0.2255 |
| −0.18 | 0.2334 | 0.2275 | 0.1905 |
| −0.16 | 0.1909 | 0.1852 | 0.1558 |
| −0.14 | 0.1500 | 0.1450 | 0.1230 |
| −0.12 | 0.1125 | 0.1085 | 0.0928 |
| −0.10 | 0.0796 | 0.0767 | 0.0660 |
| −0.08 | 0.0517 | 0.0498 | 0.0431 |
| −0.06 | 0.0294 | 0.0283 | 0.0247 |
| −0.04 | 0.0131 | 0.0127 | 0.0111 |
| −0.02 | 0.0033 | 0.0032 | 0.0028 |
| 0.00 | 0.0000 | 0.0000 | 0.0000 |
| 0.02 | 0.0033 | 0.0032 | 0.0028 |
| 0.04 | 0.0131 | 0.0127 | 0.0111 |
| 0.06 | 0.0294 | 0.0283 | 0.0247 |
| 0.08 | 0.0517 | 0.0498 | 0.0431 |
| 0.10 | 0.0796 | 0.0767 | 0.0660 |
| 0.12 | 0.1125 | 0.1085 | 0.0928 |
| 0.14 | 0.1500 | 0.1450 | 0.1230 |
| 0.16 | 0.1909 | 0.1852 | 0.1558 |
| 0.18 | 0.2334 | 0.2275 | 0.1905 |
| 0.20 | 0.2745 | 0.2695 | 0.2255 |
| 0.22 | 0.3116 | 0.3087 | 0.2596 |
| 0.24 | 0.3426 | 0.3434 | 0.2914 |

Its rises and masses are found in the same way.

| Along | Rise (meV) | Mass (mₑ) |
| --- | --- | --- |
| [−1 2 0] | 13.10 | 0.47 |
| [2 1 −2] | 12.70 | 0.48 |
| [−2 1 −2] | 11.10 | 0.55 |

### Effective masses

The mass that counts for conduction averages over every valley and band that the carriers occupy. With one time τ between collisions, σ = ne²τ/m, so the calculated σ/τ and n give the tensor 1/m without any knowledge of τ.

For holes at 300 K, BoltzTraP2 returned these densities and conductivities, with σ/τ in 10¹⁶ S/(m s):

| Fermi level into the band (eV) | Holes per cm³ | xx | xy | xz | yy | yz | zz |
| --- | --- | --- | --- | --- | --- | --- | --- |
| −0.300 | 1.39×10¹⁶ | 0.0001 | 0.0002 | −0.0001 | 0.0005 | −0.0002 | 0.0004 |
| −0.280 | 3.02×10¹⁶ | 0.0003 | 0.0005 | −0.0003 | 0.0010 | −0.0005 | 0.0010 |
| −0.260 | 6.55×10¹⁶ | 0.0006 | 0.0011 | −0.0007 | 0.0021 | −0.0011 | 0.0021 |
| −0.240 | 1.42×10¹⁷ | 0.0013 | 0.0024 | −0.0015 | 0.0046 | −0.0024 | 0.0045 |
| −0.220 | 3.08×10¹⁷ | 0.0028 | 0.0052 | −0.0032 | 0.0101 | −0.0053 | 0.0098 |
| −0.200 | 6.67×10¹⁷ | 0.0060 | 0.0112 | −0.0070 | 0.0218 | −0.0114 | 0.0212 |
| −0.180 | 1.45×10¹⁸ | 0.0129 | 0.0243 | −0.0151 | 0.0473 | −0.0247 | 0.0460 |
| −0.160 | 3.13×10¹⁸ | 0.0279 | 0.0526 | −0.0326 | 0.1023 | −0.0534 | 0.0995 |
| −0.140 | 6.77×10¹⁸ | 0.0604 | 0.1136 | −0.0705 | 0.2211 | −0.1154 | 0.2150 |
| −0.120 | 1.46×10¹⁹ | 0.1300 | 0.2446 | −0.1518 | 0.4761 | −0.2485 | 0.4630 |
| −0.100 | 3.15×10¹⁹ | 0.2778 | 0.5226 | −0.3242 | 1.0170 | −0.5307 | 0.9894 |
| −0.080 | 6.71×10¹⁹ | 0.5835 | 1.0979 | −0.6808 | 2.1368 | −1.1142 | 2.0799 |

Between those rows, the 1.0×10¹⁷ holes per cm³ of a net doping of 10¹⁷ have this σ/τ, in the same unit:

```
    0.000894     0.001682    -0.001044
    0.001682     0.003273    -0.001709
   -0.001044    -0.001709     0.003183
```

Dividing by ne²/mₑ = 0.2818, also in that unit, gives 1/m in 1/mₑ:

```
    0.00317     0.00597    -0.00370
    0.00597     0.01162    -0.00607
   -0.00370    -0.00607     0.01129
```

Its principal masses are over 30 along [0 2 −1], over 30 along [0 1 2] and over 30 along [2 −1 0]. The conductivity mass of grains side by side is their harmonic mean, 115 mₑ, which says only that the band is flat and its carriers are localised. The Fermi level lies 0.249 eV from the edge, inside the gap, where one parabolic band of free electrons would hold 1.64×10¹⁵ per cm³. The density-of-states mass is therefore (1.00×10¹⁷/1.64×10¹⁵)^(2/3) = 15.5 mₑ.

With four different tenths of the k-points left out of the fit, though never the two at the edges, the conductivity mass is 115.1, 115.2, 115.3 and 115.1. Its largest change, 0.27 mₑ, is taken as the error from the sampling.

For electrons at 300 K, BoltzTraP2 returned these densities and conductivities, with σ/τ in 10¹⁶ S/(m s):

| Fermi level into the band (eV) | Electrons per cm³ | xx | xy | xz | yy | yz | zz |
| --- | --- | --- | --- | --- | --- | --- | --- |
| −0.170 | 1.28×10¹⁶ | 0.0658 | −0.0007 | −0.0052 | 0.0734 | −0.0002 | 0.0644 |
| −0.150 | 2.78×10¹⁶ | 0.1425 | −0.0016 | −0.0114 | 0.1590 | −0.0005 | 0.1394 |
| −0.130 | 6.02×10¹⁶ | 0.3085 | −0.0034 | −0.0246 | 0.3441 | −0.0010 | 0.3018 |
| −0.110 | 1.30×10¹⁷ | 0.6669 | −0.0074 | −0.0532 | 0.7440 | −0.0021 | 0.6524 |
| −0.090 | 2.81×10¹⁷ | 1.4371 | −0.0160 | −0.1146 | 1.6033 | −0.0046 | 1.4060 |
| −0.070 | 6.01×10¹⁷ | 3.0768 | −0.0344 | −0.2457 | 3.4326 | −0.0097 | 3.0099 |
| −0.050 | 1.27×10¹⁸ | 6.4988 | −0.0734 | −0.5202 | 7.2513 | −0.0197 | 6.3569 |
| −0.030 | 2.62×10¹⁸ | 13.3740 | −0.1541 | −1.0761 | 14.9264 | −0.0376 | 13.0796 |
| −0.010 | 5.18×10¹⁸ | 26.3022 | −0.3141 | −2.1362 | 29.3690 | −0.0630 | 25.7144 |
| +0.010 | 9.59×10¹⁸ | 48.3488 | −0.6101 | −3.9884 | 54.0291 | −0.0805 | 47.2417 |
| +0.030 | 1.64×10¹⁹ | 81.8090 | −1.1123 | −6.9034 | 91.5303 | −0.0446 | 79.8688 |
| +0.050 | 2.59×10¹⁹ | 127.2550 | −1.8957 | −11.0535 | 142.5980 | 0.1129 | 124.0880 |
| +0.070 | 3.82×10¹⁹ | 183.7950 | −3.0429 | −16.4926 | 206.2980 | 0.4338 | 178.8940 |
| +0.090 | 5.31×10¹⁹ | 249.9060 | −4.6493 | −23.1782 | 280.9120 | 0.8790 | 242.5450 |
| +0.110 | 7.05×10¹⁹ | 323.9680 | −6.8004 | −31.0157 | 364.5250 | 1.3247 | 313.0690 |
| +0.130 | 9.06×10¹⁹ | 404.3750 | −9.5337 | −39.9082 | 455.1450 | 1.5767 | 388.4160 |

Between those rows, the 1.0×10¹⁷ electrons per cm³ of a net doping of 10¹⁷ have this σ/τ, in the same unit:

```
    0.5123    -0.0057    -0.0408
   -0.0057     0.5715    -0.0016
   -0.0408    -0.0016     0.5012
```

Dividing by ne²/mₑ = 0.2818, also in that unit, gives 1/m in 1/mₑ:

```
    1.818    -0.020    -0.145
   -0.020     2.028    -0.006
   -0.145    -0.006     1.779
```

Its principal masses are 0.49 along [−1 2 0], 0.51 along [2 1 −2] and 0.61 along [2 −1 2]. The conductivity mass of grains side by side is their harmonic mean, 0.533 mₑ. The Fermi level lies 0.117 eV from the edge, inside the gap, where one parabolic band of free electrons would hold 2.72×10¹⁷ per cm³. The density-of-states mass is therefore (1.00×10¹⁷/2.72×10¹⁷)^(2/3) = 0.513 mₑ.

With four different tenths of the k-points left out of the fit, though never the two at the edges, the conductivity mass is 0.5332, 0.5320, 0.5340 and 0.5333. Its largest change, 0.0014 mₑ, is taken as the error from the sampling. BoltzTraP2's four fits and sums, for both carriers, took 11 s on 4 CPUs (Intel Xeon @ 2.80GHz).

Hotter carriers reach further from the edge, where a band is no longer a parabola and other valleys begin:

| Carriers | T (K) | Lightest | Middle | Heaviest | Conductivity mass | Density-of-states mass |
| --- | --- | --- | --- | --- | --- | --- |
| holes | 300 | over 30 | over 30 | over 30 | over 30 | 15.5 |
| holes | 600 | over 30 | over 30 | over 30 | over 30 | 9.13 |
| holes | 900 | over 30 | over 30 | over 30 | over 30 | 6.70 |
| electrons | 300 | 0.493 | 0.515 | 0.606 | 0.533 | 0.513 |
| electrons | 600 | 0.574 | 0.602 | 0.727 | 0.628 | 0.553 |
| electrons | 900 | 0.827 | 0.866 | 1.07 | 0.910 | 0.659 |

### The undoped crystal

A band holds carriers as N = 2(m kT/2πħ²)^(3/2) levels at its edge would, with m the density-of-states mass above. Heat then excites nᵢ = √(N_c N_v) exp(−E_g/2kT) of each kind. The gap is 2.995 + 3.151 = 6.146 eV, with the correction from the dielectric-dependent hybrid of r²SCAN, and is kept at its value for atoms at rest. Hybrids differ in how much exact exchange they mix in, and so in the gap. In the calculation of this polymorph's optics, HSE06 widens it by 4.267 − 2.953 = 1.314 eV. That would multiply nᵢ at 300 K by exp((3.151 − 1.314) eV/2kT), which is about 2.7×10¹⁵, and shows how uncertain nᵢ is.

| T (K) | N_c (per cm³) | N_v (per cm³) | E_g/2kT | nᵢ (per cm³) | Fermi level above the valence top (eV) |
| --- | --- | --- | --- | --- | --- |
| 300 | 9.22×10¹⁸ | 1.53×10²¹ | 118.87 | 2.82×10⁻³² | 3.139 |
| 600 | 2.92×10¹⁹ | 1.96×10²¹ | 59.43 | 3.68×10⁻⁶ | 3.182 |
| 900 | 6.97×10¹⁹ | 2.26×10²¹ | 39.62 | 2460 | 3.208 |

### The Hall effect

With one kind of carrier alone, a Hall measurement gives n/r in place of the carriers' density n. With one time between collisions, the factor r is 1 for a single parabolic band, and departs from it where bands are warped or where light and heavy carriers conduct together. The sums were taken on a mesh of 63×63×49. For each carrier, S is the sum of v²(−∂f/∂E) along an axis, in 1/mₑ, and A is that of the slopes times the band's curvature in the plane of two axes, in 1/mₑ². For a field along axis 3, r₃ = A₁₂/(S₁S₂), and likewise for the others. None is given where the carriers would have to move along an axis with a mass over 3, since they would hop. A time that changes with energy would raise r. The fit and these sums took 4 s on 16 CPUs (AMD EPYC).

For electrons, axes 1, 2 and 3 lie along [−1 2 0], [2 1 −2] and [−2 1 −2].

| T (K) | Per cm³ | S₁ | S₂ | S₃ | A₂₃ | A₁₃ | A₁₂ | r₁ | r₂ | r₃ |
| --- | --- | --- | --- | --- | --- | --- | --- | --- | --- | --- |
| 300 | 10¹⁷ | 2.029 | 1.943 | 1.651 | 3.220 | 3.362 | 3.952 | 1.00 | 1.00 | 1.00 |
| 300 | 10¹⁹ | 2.000 | 1.913 | 1.617 | 3.107 | 3.248 | 3.839 | 1.00 | 1.00 | 1.00 |
| 300 | 10²⁰ | 1.766 | 1.680 | 1.368 | 2.326 | 2.446 | 2.998 | 1.01 | 1.01 | 1.01 |
| 600 | 10¹⁷ | 1.741 | 1.663 | 1.375 | 2.462 | 2.579 | 3.102 | 1.08 | 1.08 | 1.07 |
| 600 | 10¹⁹ | 1.710 | 1.633 | 1.346 | 2.382 | 2.496 | 3.012 | 1.08 | 1.08 | 1.08 |
| 600 | 10²⁰ | 1.434 | 1.369 | 1.100 | 1.762 | 1.849 | 2.283 | 1.17 | 1.17 | 1.16 |
| 900 | 10¹⁷ | 1.208 | 1.155 | 0.9331 | 1.536 | 1.610 | 1.967 | 1.43 | 1.43 | 1.41 |
| 900 | 10¹⁹ | 1.183 | 1.131 | 0.9117 | 1.488 | 1.560 | 1.910 | 1.44 | 1.45 | 1.43 |
| 900 | 10²⁰ | 0.9824 | 0.9397 | 0.7453 | 1.137 | 1.193 | 1.479 | 1.62 | 1.63 | 1.60 |

### Limits

A mass's error bar is its largest change when a tenth of the k-points is left out of the fit. That covers the sampling alone, and not the functional or the model. No Boltzmann mobility is given for holes. The holes' conductivity mass is over 3 electron masses, so they would go only about an atomic spacing between collisions, and band transport doesn't describe them. No Boltzmann mobility is given for electrons. It would need the static permittivity and the elastic constants of this cell from DFT. Whether the crystal can be doped is a question for its defects.

## Thermoelectric transport in Na5Zn3CuSi3Se3Cl18 (S13)

The bands are VASP's, in r²SCAN, with a Hubbard U where the polymorph has one.

The values are those of state S13, which stands for the polymorph. The bands, and any rates of scattering, are those of the calculation of the carriers.

### From the bands alone

The Seebeck coefficient S is the mean entropy that a carrier takes with it, over its charge. It depends on how the time between collisions changes with energy, and not on its size, so with few carriers, all of one kind, the bands nearly settle it. Rigid bands are filled to each doping. Two simple models show how much it hangs on the scattering: one time for all carriers, and a rate in proportion to the density of states, as sound waves give. σ/τ is the conductivity for each second of that one time. A mean S is tr(σS)/tr σ, in which each direction counts by its conductivity, so off-diagonal terms can put it outside the three entries shown. The second model's rate can turn the sign of S, which is that model's doing and no prediction. Where heat excites about as many carriers as the doping gives, electrons and holes cancel in S, which then hangs on the gap and on the ratio of their times.

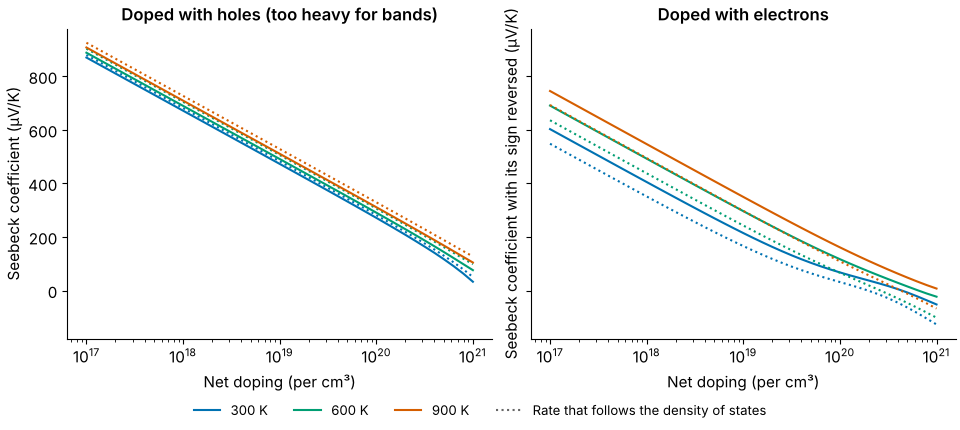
The Seebeck coefficient of Na5Zn3CuSi3Se3Cl18 (S13) from its bands alone, for grains side by side. Solid lines give every carrier the same time between collisions, and dotted ones a rate of scattering in proportion to the density of states. Where the carriers are too heavy for bands, the values are only formal.

With holes, which are too heavy for band transport, so that these are formal values, BoltzTraP2's sums give the following, with S in μV/K:

| T (K) | Net doping per cm³ | Fermi level into the band (eV) | S xx | S yy | S zz | Mean S | Mean S in the second model | σ/τ (S/(m s)) |
| --- | --- | --- | --- | --- | --- | --- | --- | --- |
| 300 | 10¹⁷ | −0.249 | +878 | +874 | +875 | +870 | +880 | 2.45×10¹³ |
| 300 | 3×10¹⁷ | −0.221 | +784 | +779 | +780 | +776 | +785 | 7.35×10¹³ |
| 300 | 10¹⁸ | −0.190 | +680 | +675 | +676 | +672 | +682 | 2.45×10¹⁴ |
| 300 | 3×10¹⁸ | −0.161 | +585 | +581 | +582 | +577 | +587 | 7.34×10¹⁴ |
| 300 | 10¹⁹ | −0.130 | +481 | +477 | +478 | +473 | +483 | 2.44×10¹⁵ |
| 300 | 3×10¹⁹ | −0.101 | +386 | +381 | +382 | +378 | +388 | 7.26×10¹⁵ |
| 300 | 10²⁰ | −0.069 | +280 | +275 | +276 | +272 | +282 | 2.35×10¹⁶ |
| 300 | 3×10²⁰ | −0.038 | +179 | +173 | +175 | +169 | +181 | 6.45×10¹⁶ |
| 300 | 10²¹ | +0.004 | +48 | +38 | +41 | +33 | +51 | 1.44×10¹⁷ |
| 600 | 10¹⁷ | −0.511 | +932 | +893 | +911 | +888 | +903 | 1.27×10¹³ |
| 600 | 3×10¹⁷ | −0.454 | +837 | +799 | +817 | +794 | +809 | 3.82×10¹³ |
| 600 | 10¹⁸ | −0.392 | +733 | +695 | +713 | +690 | +705 | 1.27×10¹⁴ |
| 600 | 3×10¹⁸ | −0.335 | +639 | +600 | +618 | +595 | +610 | 3.82×10¹⁴ |
| 600 | 10¹⁹ | −0.273 | +535 | +496 | +514 | +491 | +506 | 1.27×10¹⁵ |
| 600 | 3×10¹⁹ | −0.215 | +440 | +401 | +420 | +396 | +411 | 3.78×10¹⁵ |
| 600 | 10²⁰ | −0.152 | +337 | +296 | +315 | +291 | +306 | 1.23×10¹⁶ |
| 600 | 3×10²⁰ | −0.090 | +243 | +197 | +219 | +192 | +209 | 3.41×10¹⁶ |
| 600 | 10²¹ | −0.009 | +150 | +78 | +115 | +76 | +98 | 8.28×10¹⁶ |
| 900 | 10¹⁷ | −0.778 | +964 | +909 | +935 | +908 | +926 | 8.89×10¹² |
| 900 | 3×10¹⁷ | −0.692 | +869 | +814 | +841 | +813 | +831 | 2.67×10¹³ |
| 900 | 10¹⁸ | −0.599 | +765 | +711 | +737 | +709 | +727 | 8.89×10¹³ |
| 900 | 3×10¹⁸ | −0.514 | +671 | +616 | +642 | +615 | +633 | 2.67×10¹⁴ |
| 900 | 10¹⁹ | −0.420 | +567 | +512 | +539 | +511 | +529 | 8.87×10¹⁴ |
| 900 | 3×10¹⁹ | −0.334 | +472 | +417 | +444 | +416 | +434 | 2.64×10¹⁵ |
| 900 | 10²⁰ | −0.239 | +369 | +312 | +340 | +311 | +330 | 8.63×10¹⁵ |
| 900 | 3×10²⁰ | −0.148 | +274 | +214 | +244 | +214 | +234 | 2.43×10¹⁶ |
| 900 | 10²¹ | −0.032 | +171 | +97 | +135 | +105 | +127 | 6.44×10¹⁶ |

With four different tenths of the k-points left out of the fit, the mean S at 300 K and 10¹⁹ holes per cm³ is +473.1, +473.1, +473.1 and +473.1.

With electrons, BoltzTraP2's sums give the following, with S in μV/K:

| T (K) | Net doping per cm³ | Fermi level into the band (eV) | S xx | S yy | S zz | Mean S | Mean S in the second model | σ/τ (S/(m s)) |
| --- | --- | --- | --- | --- | --- | --- | --- | --- |
| 300 | 10¹⁷ | −0.117 | −603 | −604 | −602 | −603 | −548 | 5.28×10¹⁵ |
| 300 | 3×10¹⁷ | −0.088 | −508 | −509 | −508 | −508 | −454 | 1.58×10¹⁶ |
| 300 | 10¹⁸ | −0.056 | −405 | −406 | −404 | −405 | −351 | 5.27×10¹⁶ |
| 300 | 3×10¹⁸ | −0.026 | −312 | −313 | −312 | −312 | −260 | 1.58×10¹⁷ |
| 300 | 10¹⁹ | +0.011 | −215 | −215 | −214 | −215 | −166 | 5.19×10¹⁷ |
| 300 | 3×10¹⁹ | +0.057 | −135 | −136 | −134 | −135 | −93 | 1.51×10¹⁸ |
| 300 | 10²⁰ | +0.139 | −69 | −68 | −65 | −68 | −32 | 4.52×10¹⁸ |
| 300 | 3×10²⁰ | +0.256 | −22 | −19 | −15 | −19 | +25 | 9.19×10¹⁸ |
| 300 | 10²¹ | +0.368 | +46 | +52 | +64 | +52 | +127 | 7.68×10¹⁸ |
| 600 | 10¹⁷ | −0.293 | −692 | −692 | −688 | −691 | −636 | 4.49×10¹⁵ |
| 600 | 3×10¹⁷ | −0.236 | −597 | −597 | −593 | −596 | −541 | 1.35×10¹⁶ |
| 600 | 10¹⁸ | −0.174 | −494 | −494 | −490 | −493 | −438 | 4.48×10¹⁶ |
| 600 | 3×10¹⁸ | −0.116 | −400 | −400 | −396 | −399 | −344 | 1.34×10¹⁷ |
| 600 | 10¹⁹ | −0.050 | −298 | −298 | −294 | −297 | −243 | 4.40×10¹⁷ |
| 600 | 3×10¹⁹ | +0.017 | −208 | −208 | −204 | −207 | −155 | 1.27×10¹⁸ |
| 600 | 10²⁰ | +0.110 | −119 | −118 | −113 | −117 | −66 | 3.67×10¹⁸ |
| 600 | 3×10²⁰ | +0.218 | −49 | −47 | −40 | −46 | +9 | 7.16×10¹⁸ |
| 600 | 10²¹ | +0.341 | +22 | +16 | +35 | +23 | +101 | 7.79×10¹⁸ |
| 900 | 10¹⁷ | −0.508 | −747 | −747 | −741 | −745 | −693 | 3.10×10¹⁵ |
| 900 | 3×10¹⁷ | −0.422 | −652 | −652 | −646 | −651 | −598 | 9.28×10¹⁵ |
| 900 | 10¹⁸ | −0.329 | −549 | −549 | −543 | −547 | −495 | 3.09×10¹⁶ |
| 900 | 3×10¹⁸ | −0.243 | −454 | −454 | −448 | −453 | −400 | 9.23×10¹⁶ |
| 900 | 10¹⁹ | −0.148 | −351 | −352 | −345 | −350 | −298 | 3.03×10¹⁷ |
| 900 | 3×10¹⁹ | −0.057 | −259 | −260 | −253 | −258 | −206 | 8.70×10¹⁷ |
| 900 | 10²⁰ | +0.051 | −163 | −164 | −156 | −161 | −109 | 2.50×10¹⁸ |
| 900 | 3×10²⁰ | +0.166 | −84 | −85 | −75 | −82 | −26 | 5.20×10¹⁸ |
| 900 | 10²¹ | +0.307 | −5 | −17 | +4 | −7 | +67 | 7.12×10¹⁸ |

With four different tenths of the k-points left out of the fit, the mean S at 300 K and 10¹⁹ electrons per cm³ is −214.8, −214.8, −215.0 and −214.8.

### Limits

The error bar on a Seebeck coefficient from the bands alone is its largest change when a tenth of the k-points is left out of the fit. That covers the sampling alone, and not the functional or the model. No power factor is given for holes. The holes' conductivity mass is over 3 electron masses, so they would go only about an atomic spacing between collisions, and band transport doesn't describe them. No power factor is given for electrons. It would need the static permittivity and the elastic constants of this cell from DFT. The holes are so heavy that they may hop, and the Seebeck coefficient of a band then doesn't apply. The bands are taken as rigid, and as they are at 0 K. Whether the crystal can be doped so far, or survives these temperatures, isn't decided here.
